# Simulated properties of SrMnAg2I8, polymorph F3-2

The nominal charges in SrMnAg2I8 are Sr +2, Mn +4, Ag +1 and I -1. A structure search gave the polymorphs and their orderings their names. “The learned potential” is the interatomic potential of that search. These logs supplement a report on the compound, whose other calculations supply the inputs that aren't derived here.

F3-2, an ordered state, as relaxed in r²SCAN+rVV10 with no U, in fractional coordinates:
P1; a 4.458, b 17.416, c 22.761, α 99.2, β 91.3, γ 90.2
Sr 0.679 0.765 0.850
Sr 0.548 0.232 0.366
Sr 0.049 0.917 0.348
Sr 0.656 0.286 0.880
Mn 0.046 0.474 0.364
Mn 0.579 0.671 0.356
Mn 0.225 0.529 0.848
Mn 0.158 0.021 0.868
Ag 0.363 0.036 0.179
Ag 0.911 0.159 0.059
Ag 0.197 0.454 0.020
Ag 0.749 0.759 0.178
Ag 0.570 0.076 0.711
Ag 0.142 0.170 0.581
Ag 0.831 0.385 0.548
Ag 0.158 0.815 0.642
I 0.529 0.906 0.240
I 0.025 0.101 0.292
I 0.945 0.504 0.129
I 0.563 0.048 0.421
I 0.050 0.326 0.296
I 0.575 0.428 0.438
I 0.683 0.360 0.137
I 0.063 0.244 0.479
I 0.540 0.522 0.290
I 0.075 0.627 0.430
I 0.371 0.669 0.096
I 0.417 0.188 0.139
I 0.041 0.718 0.279
I 0.562 0.823 0.419
I 0.883 0.985 0.093
I 0.097 0.822 0.087
I 0.665 0.955 0.787
I 0.159 0.152 0.807
I 0.338 0.431 0.622
I 0.684 0.096 0.943
I 0.152 0.372 0.801
I 0.646 0.482 0.943
I 0.299 0.010 0.534
I 0.163 0.289 0.986
I 0.700 0.565 0.780
I 0.184 0.671 0.922
I 0.496 0.589 0.600
I 0.657 0.208 0.656
I 0.166 0.748 0.744
I 0.193 0.893 0.924
I 0.056 0.974 0.644
I 0.638 0.746 0.575
Sr has 8 I at 3.25–3.81 Å; Mn has 5 or 6 I at 2.75–3.13 Å; Ag has 4 or 5 I at 2.76–3.24 Å; I–I contacts of 2.80–3.02 Å.
By those neighbours, the Sr polyhedra share edges and faces with one another and form chains; the Mn polyhedra share corners and edges with one another and form chains; the Ag polyhedra share corners and edges with one another and form chains. All the bonds between cations and anions together form isolated groups and a three-dimensional network.

A calculation below may use another cell or other axes, or relax the structure again.

## Thermal expansion and heat capacity of polymorph F3-2

The phonons here are calculated in the learned interatomic potential that was used for the structure search.

A harmonic crystal doesn't expand. A real one does because its frequencies change with strain, so that straining it can lower the phonons' free energy at the cost of some elastic energy. Two routes are taken. The first expands to first order about the static structure, which gives every direction. The second finds the least of the free energy over several volumes, which also gives the bulk modulus against temperature, but it keeps the static shape of the cell at each volume. Neither includes the change of frequency that the phonons' own amplitudes bring.

### Polymorph F3-2

The structure (P1, 48 atoms) was taken from DFT and relaxed again in the learned potential, since phonons need a structure at rest in the forces that are used. Its volume went from 36.337 to 35.644 Å³ per atom, a change of −1.9%, and the furthest that an atom moved within the cell was 0.239 Å. The conventional cell is then a = 4.388, b = 17.413 and c = 22.697 Å, with α = 99.2°, β = 91.6° and γ = 90.3°.

The force constants come from moving each of the 48 atoms of the primitive cell by ±0.02 Å along three axes, in a supercell of 240 atoms whose shortest repeat is 19.5 Å. On a mesh of 20×4×4 wave vectors, which avoids Γ, the frequencies reach 5.98 THz and average 2.42 THz. As interpolated, the lowest is imaginary, at 0.07i THz, and the 0.03% of the modes that are imaginary or under 0.1 THz are left out of every sum.

The softest interpolated modes were calculated again in supercells that hold their wave vectors, which are given in the conventional cell's reciprocal axes.

| q | Atoms in the supercell | Lowest mode as interpolated (THz) | Calculated directly (THz) |
| --- | --- | --- | --- |
| (−2/11, −1/11, 1/11) | 528 | 0.12i | 0.41 |
| (1/6, 0, 0) | 288 | 0.13i | 0.37 |

The mesh's modes are spread as follows, per atom of the crystal. Each mode is divided among the elements by their shares of its kinetic energy.

| Frequency (THz) | All | Mn | Sr | Ag | I |
| --- | --- | --- | --- | --- | --- |
| 0.00 to 0.20 | 0.0038 | 0.0001 | 0.0002 | 0.0006 | 0.0028 |
| 0.20 to 0.40 | 0.0245 | 0.0006 | 0.0010 | 0.0059 | 0.0170 |
| 0.40 to 0.60 | 0.0677 | 0.0015 | 0.0021 | 0.0244 | 0.0397 |
| 0.60 to 0.80 | 0.1467 | 0.0033 | 0.0047 | 0.0606 | 0.0781 |
| 0.80 to 1.00 | 0.1902 | 0.0050 | 0.0079 | 0.0741 | 0.1033 |
| 1.00 to 1.20 | 0.1806 | 0.0054 | 0.0107 | 0.0523 | 0.1122 |
| 1.20 to 1.40 | 0.1603 | 0.0072 | 0.0124 | 0.0313 | 0.1094 |
| 1.40 to 1.60 | 0.1587 | 0.0096 | 0.0101 | 0.0240 | 0.1150 |
| 1.60 to 1.79 | 0.1629 | 0.0081 | 0.0068 | 0.0197 | 0.1283 |
| 1.79 to 1.99 | 0.1915 | 0.0081 | 0.0058 | 0.0156 | 0.1621 |
| 1.99 to 2.19 | 0.1723 | 0.0071 | 0.0057 | 0.0107 | 0.1487 |
| 2.19 to 2.39 | 0.1359 | 0.0049 | 0.0056 | 0.0077 | 0.1177 |
| 2.39 to 2.59 | 0.1422 | 0.0052 | 0.0056 | 0.0121 | 0.1193 |
| 2.59 to 2.79 | 0.1023 | 0.0028 | 0.0062 | 0.0128 | 0.0806 |
| 2.79 to 2.99 | 0.1508 | 0.0066 | 0.0181 | 0.0173 | 0.1088 |
| 2.99 to 3.19 | 0.1346 | 0.0104 | 0.0152 | 0.0146 | 0.0945 |
| 3.19 to 3.39 | 0.1441 | 0.0123 | 0.0132 | 0.0187 | 0.0999 |
| 3.39 to 3.59 | 0.1480 | 0.0082 | 0.0208 | 0.0191 | 0.1000 |
| 3.59 to 3.79 | 0.1142 | 0.0059 | 0.0295 | 0.0239 | 0.0549 |
| 3.79 to 3.99 | 0.0939 | 0.0110 | 0.0170 | 0.0168 | 0.0490 |
| 3.99 to 4.19 | 0.1023 | 0.0184 | 0.0199 | 0.0168 | 0.0472 |
| 4.19 to 4.39 | 0.0806 | 0.0185 | 0.0158 | 0.0153 | 0.0311 |
| 4.39 to 4.59 | 0.0441 | 0.0089 | 0.0093 | 0.0046 | 0.0214 |
| 4.59 to 4.79 | 0.0189 | 0.0024 | 0.0034 | 0.0003 | 0.0127 |
| 4.79 to 4.99 | 0.0240 | 0.0134 | 0.0011 | 0.0003 | 0.0091 |
| 4.99 to 5.19 | 0.0142 | 0.0002 | 0.0000 | 0.0001 | 0.0139 |
| 5.19 to 5.38 | 0.0150 | 0.0067 | 0.0002 | 0.0001 | 0.0080 |
| 5.38 to 5.58 | 0.0427 | 0.0336 | 0.0007 | 0.0001 | 0.0083 |
| 5.58 to 5.78 | 0.0219 | 0.0168 | 0.0007 | 0.0000 | 0.0044 |
| 5.78 to 5.98 | 0.0104 | 0.0079 | 0.0003 | 0.0000 | 0.0022 |

#### Heat capacity and entropy

With x = hν/kT, a mode adds k·x²eˣ/(eˣ − 1)² to the heat capacity, k[x/(eˣ − 1) − ln(1 − e⁻ˣ)] to the entropy, and hν/2 + kT ln(1 − e⁻ˣ) to the free energy. These are averaged over the mesh, and given per atom. The mean square frequency is 7.47 THz², which corresponds to a Debye temperature of (h/k)·√(5⟨ν²⟩/3) = 169 K.

| T (K) | Free energy (meV) | Energy (meV) | Entropy (k) | Cv (k) | Cv (J/(g K)) |
| --- | --- | --- | --- | --- | --- |
| 0 | 15.02 | 15.02 | 0.0000 | 0.0000 | 0.0000 |
| 30 | 14.28 | 16.36 | 0.8064 | 1.2432 | 0.0903 |
| 40 | 13.41 | 17.62 | 1.2213 | 1.6434 | 0.1194 |
| 50 | 12.18 | 19.17 | 1.6223 | 1.9471 | 0.1414 |
| 75 | 7.70 | 23.92 | 2.5098 | 2.4049 | 0.1747 |
| 100 | 1.48 | 29.37 | 3.2359 | 2.6292 | 0.1910 |
| 125 | −6.16 | 35.17 | 3.8369 | 2.7500 | 0.1998 |
| 150 | −14.98 | 41.18 | 4.3450 | 2.8210 | 0.2049 |
| 200 | −35.56 | 53.52 | 5.1683 | 2.8959 | 0.2104 |
| 250 | −59.27 | 66.08 | 5.8188 | 2.9322 | 0.2130 |
| 300 | −85.54 | 78.76 | 6.3554 | 2.9523 | 0.2145 |
| 350 | −113.93 | 91.51 | 6.8115 | 2.9646 | 0.2153 |
| 400 | −144.15 | 104.30 | 7.2079 | 2.9726 | 0.2159 |
| 450 | −175.97 | 117.12 | 7.5583 | 2.9782 | 0.2163 |
| 500 | −209.23 | 129.97 | 7.8723 | 2.9821 | 0.2166 |
| 600 | −279.48 | 155.69 | 8.4166 | 2.9873 | 0.2170 |
| 700 | −354.05 | 181.45 | 8.8773 | 2.9905 | 0.2172 |
| 800 | −432.30 | 207.22 | 9.2768 | 2.9925 | 0.2174 |
| 900 | −513.79 | 233.02 | 9.6293 | 2.9939 | 0.2175 |
| 1000 | −598.16 | 258.82 | 9.9448 | 2.9949 | 0.2176 |

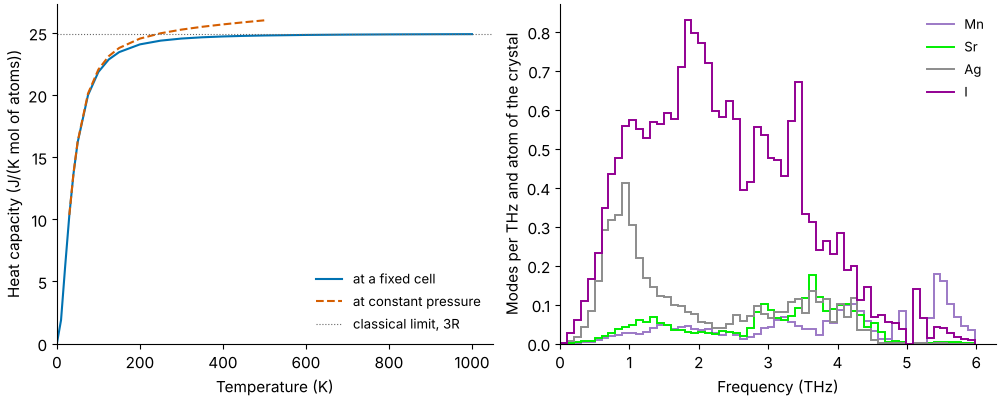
The lattice's heat capacity in F3-2 (left), and the density of the phonons from which it comes, divided among the elements by their shares of each mode's kinetic energy (right). The curve at constant pressure ends before the strain from warming passes 1.7% in the mean or 3% in one direction.

#### Stiffness

The cell was strained by ±0.6% in each of the six Voigt directions, with shears as engineering strains, and its atoms were relaxed each time. x, y and z are the Cartesian axes in which the conventional cell's unit vectors are a = (1.000, 0.000, 0.001), b = (−0.005, 1.000, 0.000), c = (−0.030, −0.160, 0.987). Stresses are in GPa, and positive in tension.

| Strain | xx | yy | zz | yz | xz | xy | Energy (meV/atom) | Largest shift (Å) |
| --- | --- | --- | --- | --- | --- | --- | --- | --- |
| +xx | 0.175 | 0.074 | 0.063 | −0.007 | 0.001 | −0.002 | 0.119 | 0.017 |
| −xx | −0.181 | −0.075 | −0.065 | 0.007 | −0.001 | 0.003 | 0.122 | 0.020 |
| +yy | 0.073 | 0.210 | 0.064 | −0.002 | 0.001 | 0.000 | 0.144 | 0.035 |
| −yy | −0.076 | −0.226 | −0.067 | 0.003 | −0.002 | −0.001 | 0.151 | 0.034 |
| +zz | 0.061 | 0.063 | 0.146 | −0.015 | −0.006 | 0.000 | 0.101 | 0.030 |
| −zz | −0.067 | −0.068 | −0.156 | 0.015 | 0.008 | 0.000 | 0.105 | 0.029 |
| +yz | −0.008 | −0.003 | −0.016 | 0.029 | −0.002 | 0.000 | 0.021 | 0.020 |
| −yz | 0.007 | 0.002 | 0.014 | −0.028 | 0.003 | 0.000 | 0.021 | 0.021 |
| +xz | 0.002 | 0.001 | −0.008 | −0.003 | 0.016 | 0.001 | 0.012 | 0.062 |
| −xz | −0.001 | −0.002 | 0.007 | 0.003 | −0.020 | −0.001 | 0.013 | 0.054 |
| +xy | −0.002 | 0.000 | −0.001 | 0.000 | 0.001 | 0.062 | 0.041 | 0.020 |
| −xy | 0.002 | −0.001 | 0.000 | −0.001 | −0.001 | −0.061 | 0.043 | 0.023 |

Each column of the stiffness is the difference between two such stresses over 0.012. So C₁₁ = (0.175 − (−0.181))/0.012 = 29.6 GPa. Making the matrix symmetric and giving it the relaxed structure's symmetry changes no entry by more than 0.1 GPa.

| C (GPa) | xx | yy | zz | yz | xz | xy |
| --- | --- | --- | --- | --- | --- | --- |
| xx | 29.6 | 12.4 | 10.7 | −1.2 | 0.2 | −0.4 |
| yy | 12.4 | 36.4 | 10.9 | −0.4 | 0.2 | 0.1 |
| zz | 10.7 | 10.9 | 25.2 | −2.5 | −1.2 | −0.1 |
| yz | −1.2 | −0.4 | −2.5 | 4.8 | −0.5 | 0.1 |
| xz | 0.2 | 0.2 | −1.2 | −0.5 | 3.0 | 0.2 |
| xy | −0.4 | 0.1 | −0.1 | 0.1 | 0.2 | 10.3 |

Its least eigenvalue is 2.7 GPa, so it resists every strain. Its inverse is the compliance S, and one over the sum of S's upper left nine entries is the static bulk modulus under even pressure, 16.5 GPa.

#### Grüneisen parameters

The force constants were calculated again in each of the twelve strained cells. A mode with eigenvector e and angular frequency ω then has γᵢ = −⟨e|∂D/∂εᵢ|e⟩/(2ω²) = −∂ln ω/∂εᵢ, where D is the dynamical matrix, and its volume parameter is the mean of γ along x, y and z. The optical modes at Γ are these. Modes within 0.005 THz share their mean. No separate long-range electric term is added to the phonons, so the splitting of longitudinal from transverse optical modes is missing at Γ and rough near it.

| Mode | THz | Mostly | γ xx | γ yy | γ zz | γ volume |
| --- | --- | --- | --- | --- | --- | --- |
| 4 | 0.25 | I 70% | −1.60 | 0.59 | −0.34 | −0.45 |
| 5 | 0.32 | I 65% | 0.27 | 0.81 | 2.53 | 1.20 |
| 6 | 0.36 | I 63% | −0.97 | −0.52 | 0.71 | −0.26 |
| 7 | 0.45 | I 58% | 0.60 | 1.77 | 2.47 | 1.61 |
| 8 | 0.49 | I 52% | 1.70 | 2.34 | 3.39 | 2.47 |
| 9 | 0.50 | I 62% | −0.16 | 3.02 | 1.35 | 1.40 |
| 10 | 0.51 | I 61% | −0.50 | 0.31 | 1.75 | 0.52 |
| 11 | 0.55 | I 63% | 0.12 | 1.74 | 1.64 | 1.17 |
| 12 | 0.60 | I 61% | −1.32 | 0.69 | 1.45 | 0.27 |
| 13 | 0.61 | I 66% | 0.46 | 1.68 | 2.38 | 1.51 |
| 14 | 0.65 | I 49% | 0.29 | 2.29 | 2.26 | 1.61 |
| 15 | 0.68 | Ag 59% | 2.39 | 2.84 | 3.77 | 3.00 |
| 16 | 0.71 | I 56% | 0.50 | 3.22 | 0.87 | 1.53 |
| 17 | 0.73 | I 72% | 0.11 | 1.85 | 1.65 | 1.20 |
| 18 | 0.74 | I 64% | 0.99 | 2.58 | 1.11 | 1.56 |
| 19 | 0.77 | I 60% | −0.73 | 1.45 | 3.06 | 1.26 |
| 20 | 0.78 | I 62% | 0.33 | 2.69 | 3.01 | 2.01 |
| 21 | 0.84 | I 53% | 0.88 | 2.13 | 0.97 | 1.32 |
| 22 | 0.88 | I 56% | 1.00 | 2.00 | 1.74 | 1.58 |
| 23 | 0.90 | I 63% | 0.62 | 2.02 | 2.08 | 1.57 |
| 24 | 0.92 | I 55% | 0.32 | 1.04 | 1.97 | 1.11 |
| 25 | 0.93 | I 68% | 0.86 | 3.47 | 2.62 | 2.32 |
| 26 | 0.96 | I 50% | 0.21 | 1.81 | 0.56 | 0.86 |
| 27 | 0.98 | I 72% | 1.05 | 1.80 | 2.68 | 1.85 |
| 28 | 1.00 | I 68% | −0.58 | 1.78 | 1.22 | 0.81 |
| 29 | 1.02 | I 70% | 0.49 | 2.08 | 2.51 | 1.69 |
| 30 | 1.03 | I 69% | −0.53 | 2.14 | 1.50 | 1.04 |
| 31 | 1.06 | I 71% | 0.42 | 1.90 | 1.45 | 1.26 |
| 32 | 1.11 | I 60% | 0.66 | 2.35 | 0.97 | 1.33 |
| 33 | 1.11 | I 71% | 0.66 | 2.35 | 0.97 | 1.33 |
| 34 | 1.15 | I 70% | 1.15 | 3.76 | 1.53 | 2.15 |
| 35 | 1.18 | I 70% | 0.47 | 3.04 | 1.07 | 1.52 |
| 36 | 1.20 | I 70% | 0.58 | 2.19 | 1.54 | 1.44 |
| 37 | 1.25 | I 60% | 0.37 | 2.04 | 0.95 | 1.12 |
| 38 | 1.28 | I 72% | 0.59 | 2.64 | 1.94 | 1.72 |
| 39 | 1.31 | I 68% | 0.75 | 2.33 | 1.77 | 1.62 |
| 40 | 1.34 | I 60% | 0.84 | 1.81 | 1.44 | 1.36 |
| 41 | 1.34 | I 62% | 0.84 | 1.81 | 1.44 | 1.36 |
| 42 | 1.40 | I 70% | 0.96 | 2.28 | 1.38 | 1.54 |
| 43 | 1.42 | I 78% | 0.73 | 1.82 | 1.96 | 1.50 |
| 44 | 1.46 | I 63% | 1.32 | 1.27 | 2.20 | 1.60 |
| 45 | 1.50 | I 67% | 1.38 | 2.89 | 2.03 | 2.10 |
| 46 | 1.51 | I 72% | 0.43 | 2.52 | 0.77 | 1.24 |
| 47 | 1.54 | I 74% | 0.96 | 4.03 | 1.10 | 2.03 |
| 48 | 1.56 | I 67% | 1.53 | 2.54 | 2.31 | 2.13 |
| 49 | 1.59 | I 71% | 0.54 | 1.73 | 0.84 | 1.04 |
| 50 | 1.64 | I 71% | 1.50 | 1.67 | 1.70 | 1.63 |
| 51 | 1.66 | I 78% | 0.65 | 1.34 | 0.92 | 0.97 |
| 52 | 1.70 | I 80% | 0.91 | 1.97 | 0.95 | 1.28 |
| 53 | 1.71 | I 74% | 0.67 | 1.97 | 1.26 | 1.30 |
| 54 | 1.73 | I 89% | 1.19 | 1.41 | 1.19 | 1.27 |
| 55 | 1.79 | I 88% | 1.44 | 1.20 | 1.19 | 1.28 |
| 56 | 1.81 | I 89% | 1.30 | 1.14 | 1.26 | 1.23 |
| 57 | 1.83 | I 88% | 1.19 | 1.30 | 1.69 | 1.39 |
| 58 | 1.84 | I 91% | 1.39 | 0.92 | 1.21 | 1.17 |
| 59 | 1.87 | I 92% | 1.23 | 1.46 | 1.01 | 1.23 |
| 60 | 1.88 | I 92% | 1.08 | 1.53 | 1.27 | 1.30 |
| 61 | 1.90 | I 87% | 1.21 | 2.05 | 1.20 | 1.49 |
| 62 | 1.92 | I 89% | 0.99 | 1.54 | 0.94 | 1.16 |
| 63 | 1.94 | I 91% | 1.17 | 1.65 | 1.38 | 1.40 |
| 64 | 1.96 | I 86% | 1.04 | 1.44 | 1.36 | 1.28 |
| 65 | 1.97 | I 87% | 1.05 | 1.81 | 1.49 | 1.45 |
| 66 | 2.01 | I 86% | 0.96 | 1.35 | 1.35 | 1.22 |
| 67 | 2.01 | I 89% | 0.96 | 1.35 | 1.35 | 1.22 |
| 68 | 2.05 | I 87% | 0.95 | 1.16 | 1.30 | 1.14 |
| 69 | 2.05 | I 92% | 0.95 | 1.16 | 1.30 | 1.14 |
| 70 | 2.08 | I 86% | 1.14 | 1.35 | 1.35 | 1.28 |
| 71 | 2.10 | I 91% | 0.99 | 1.29 | 1.14 | 1.14 |
| 72 | 2.14 | I 81% | 0.90 | 1.25 | 1.20 | 1.12 |
| 73 | 2.15 | I 90% | 0.78 | 1.16 | 1.21 | 1.05 |
| 74 | 2.22 | I 85% | 0.84 | 1.29 | 1.39 | 1.18 |
| 75 | 2.24 | I 86% | 1.04 | 1.32 | 0.91 | 1.09 |
| 76 | 2.27 | I 86% | 0.83 | 1.12 | 1.06 | 1.01 |
| 77 | 2.28 | I 79% | 0.77 | 1.43 | 0.97 | 1.06 |
| 78 | 2.34 | I 85% | 0.99 | 1.23 | 1.07 | 1.10 |
| 79 | 2.39 | I 82% | 0.38 | 1.32 | 0.56 | 0.76 |
| 80 | 2.41 | I 85% | 0.78 | 1.97 | 0.57 | 1.11 |
| 81 | 2.42 | I 81% | 0.47 | 1.05 | 0.60 | 0.70 |
| 82 | 2.46 | I 77% | 1.03 | 1.29 | 1.32 | 1.21 |
| 83 | 2.51 | I 77% | 0.85 | 2.07 | 0.95 | 1.29 |
| 84 | 2.53 | I 84% | 0.87 | 1.31 | 1.39 | 1.19 |
| 85 | 2.58 | I 70% | 0.79 | 2.00 | 1.57 | 1.45 |
| 86 | 2.59 | I 75% | 0.76 | 1.94 | 1.75 | 1.48 |
| 87 | 2.63 | I 81% | 0.53 | 1.21 | 1.09 | 0.94 |
| 88 | 2.75 | I 80% | 1.02 | 1.31 | 0.92 | 1.08 |
| 89 | 2.78 | I 77% | 0.54 | 1.07 | 0.98 | 0.86 |
| 90 | 2.79 | I 82% | 0.69 | 1.48 | 0.98 | 1.05 |
| 91 | 2.82 | I 78% | 0.70 | 1.24 | 0.99 | 0.98 |
| 92 | 2.89 | I 75% | 1.11 | 1.41 | 1.33 | 1.28 |
| 93 | 2.89 | I 70% | 1.11 | 1.41 | 1.33 | 1.28 |
| 94 | 2.91 | I 81% | 0.96 | 0.93 | 1.13 | 1.01 |
| 95 | 2.97 | I 79% | 0.88 | 1.00 | 1.11 | 1.00 |
| 96 | 3.00 | I 75% | 1.99 | 1.24 | 1.34 | 1.52 |
| 97 | 3.01 | I 63% | 1.14 | 1.05 | 1.33 | 1.17 |
| 98 | 3.04 | I 68% | 1.91 | 1.16 | 1.16 | 1.41 |
| 99 | 3.10 | I 59% | 2.03 | 0.80 | 1.56 | 1.46 |
| 100 | 3.12 | I 64% | 2.14 | 1.48 | 1.29 | 1.64 |
| 101 | 3.16 | I 50% | 1.87 | 1.52 | 1.08 | 1.49 |
| 102 | 3.18 | I 58% | 1.21 | 0.79 | 1.32 | 1.11 |
| 103 | 3.20 | I 61% | 1.30 | 1.46 | 0.97 | 1.24 |
| 104 | 3.25 | I 44% | 2.64 | 0.30 | 1.29 | 1.41 |
| 105 | 3.26 | I 50% | 2.16 | 1.06 | 1.35 | 1.52 |
| 106 | 3.29 | I 65% | 0.91 | 0.95 | 0.78 | 0.88 |
| 107 | 3.32 | I 68% | 0.92 | 1.75 | 0.65 | 1.11 |
| 108 | 3.35 | I 78% | 0.81 | 1.21 | 0.81 | 0.94 |
| 109 | 3.39 | I 70% | 0.64 | 0.59 | 0.92 | 0.72 |
| 110 | 3.40 | I 59% | 1.16 | 0.74 | 1.00 | 0.97 |
| 111 | 3.43 | I 60% | 1.07 | 1.03 | 1.15 | 1.08 |
| 112 | 3.48 | I 78% | 0.64 | 1.62 | 0.45 | 0.90 |
| 113 | 3.49 | I 51% | 1.20 | 1.06 | 0.97 | 1.08 |
| 114 | 3.51 | I 51% | 1.16 | 0.89 | 0.84 | 0.96 |
| 115 | 3.52 | I 72% | 1.00 | 1.19 | 0.89 | 1.03 |
| 116 | 3.55 | I 68% | 0.72 | 0.63 | 0.96 | 0.77 |
| 117 | 3.59 | I 60% | 0.95 | 0.95 | 0.95 | 0.95 |
| 118 | 3.62 | I 52% | 0.36 | 0.66 | 0.83 | 0.62 |
| 119 | 3.65 | I 48% | 0.92 | 0.78 | 1.03 | 0.91 |
| 120 | 3.67 | I 51% | 0.97 | 0.83 | 1.16 | 0.99 |
| 121 | 3.70 | I 59% | 0.83 | 0.90 | 1.04 | 0.92 |
| 122 | 3.72 | Sr 58% | 1.16 | 0.63 | 1.34 | 1.04 |
| 123 | 3.77 | I 39% | 1.34 | 0.88 | 0.82 | 1.01 |
| 124 | 3.83 | I 56% | 0.96 | 0.36 | 0.70 | 0.67 |
| 125 | 3.88 | I 46% | 1.07 | 0.29 | 0.46 | 0.61 |
| 126 | 3.95 | I 43% | 1.38 | 0.62 | 0.65 | 0.88 |
| 127 | 4.00 | I 49% | 0.88 | 0.40 | 0.59 | 0.62 |
| 128 | 4.01 | I 47% | 1.27 | 0.59 | 1.10 | 0.99 |
| 129 | 4.04 | I 52% | 0.88 | 0.36 | 0.63 | 0.62 |
| 130 | 4.15 | I 45% | 1.36 | 0.65 | 0.54 | 0.85 |
| 131 | 4.18 | I 45% | 0.78 | 0.61 | 1.10 | 0.83 |
| 132 | 4.21 | I 41% | 1.05 | 0.49 | 0.89 | 0.81 |
| 133 | 4.32 | I 46% | 1.34 | 0.49 | 0.55 | 0.79 |
| 134 | 4.39 | I 42% | 1.34 | 0.25 | 0.54 | 0.71 |
| 135 | 4.49 | I 68% | 0.70 | 0.66 | 0.35 | 0.57 |
| 136 | 4.52 | I 60% | 1.00 | 0.71 | 0.77 | 0.83 |
| 137 | 4.60 | Mn 64% | 1.47 | −0.09 | 0.36 | 0.58 |
| 138 | 4.81 | I 68% | 0.45 | 0.11 | 0.59 | 0.38 |
| 139 | 4.94 | Mn 48% | 0.64 | 0.06 | 0.37 | 0.35 |
| 140 | 5.22 | I 97% | −0.22 | 0.55 | 0.01 | 0.11 |
| 141 | 5.49 | Mn 81% | −0.55 | 3.62 | −0.15 | 0.98 |
| 142 | 5.53 | Mn 78% | −0.59 | 1.76 | −0.01 | 0.39 |
| 143 | 5.69 | Mn 77% | −0.71 | 2.28 | −0.10 | 0.49 |
| 144 | 6.00 | Mn 74% | −0.47 | 2.76 | −0.51 | 0.59 |

Over the whole mesh, with the branches numbered by frequency at each wave vector:

| Branch | Range (THz) | Mean γ | Its standard deviation | Heat capacity at 300 K (k) | Mostly |
| --- | --- | --- | --- | --- | --- |
| 1 | 0.07i to 0.58 | 3.26 | 3.37 | 0.962 | I 64% |
| 2 | 0.12 to 0.62 | 2.44 | 1.03 | 1.000 | I 56% |
| 3 | 0.21 to 0.65 | 1.98 | 0.78 | 0.999 | I 59% |
| 4 | 0.27 to 0.75 | 1.48 | 0.77 | 0.999 | I 54% |
| 5 | 0.33 to 0.77 | 1.17 | 0.77 | 0.999 | I 53% |
| 6 | 0.37 to 0.80 | 1.13 | 0.57 | 0.999 | I 52% |
| 7 | 0.44 to 0.83 | 0.83 | 0.91 | 0.999 | I 55% |
| 8 | 0.48 to 0.86 | 1.17 | 0.60 | 0.999 | I 55% |
| 9 | 0.49 to 0.88 | 1.20 | 0.44 | 0.999 | I 55% |
| 10 | 0.52 to 0.90 | 1.13 | 0.41 | 0.999 | I 54% |
| 11 | 0.54 to 0.92 | 1.06 | 0.40 | 0.999 | I 54% |
| 12 | 0.58 to 0.95 | 1.14 | 0.48 | 0.999 | I 54% |
| 13 | 0.60 to 0.96 | 1.06 | 0.52 | 0.999 | I 52% |
| 14 | 0.63 to 0.97 | 1.05 | 0.56 | 0.998 | I 53% |
| 15 | 0.64 to 0.99 | 0.95 | 0.49 | 0.998 | I 51% |
| 16 | 0.67 to 1.01 | 1.02 | 0.55 | 0.998 | I 53% |
| 17 | 0.71 to 1.03 | 1.08 | 0.49 | 0.998 | I 56% |
| 18 | 0.74 to 1.04 | 1.06 | 0.41 | 0.998 | I 57% |
| 19 | 0.75 to 1.06 | 1.15 | 0.44 | 0.998 | I 57% |
| 20 | 0.78 to 1.08 | 1.11 | 0.32 | 0.998 | I 58% |
| 21 | 0.80 to 1.11 | 1.07 | 0.41 | 0.998 | I 59% |
| 22 | 0.84 to 1.16 | 1.13 | 0.32 | 0.998 | I 60% |
| 23 | 0.86 to 1.17 | 1.05 | 0.28 | 0.998 | I 59% |
| 24 | 0.89 to 1.19 | 1.18 | 0.32 | 0.998 | I 59% |
| 25 | 0.91 to 1.23 | 1.24 | 0.28 | 0.998 | I 62% |
| 26 | 0.94 to 1.25 | 1.29 | 0.25 | 0.997 | I 63% |
| 27 | 0.97 to 1.27 | 1.26 | 0.23 | 0.997 | I 63% |
| 28 | 0.99 to 1.29 | 1.29 | 0.25 | 0.997 | I 66% |
| 29 | 1.01 to 1.32 | 1.30 | 0.22 | 0.997 | I 66% |
| 30 | 1.03 to 1.33 | 1.28 | 0.26 | 0.997 | I 66% |
| 31 | 1.07 to 1.36 | 1.34 | 0.21 | 0.997 | I 68% |
| 32 | 1.10 to 1.40 | 1.44 | 0.22 | 0.997 | I 67% |
| 33 | 1.12 to 1.41 | 1.47 | 0.27 | 0.997 | I 68% |
| 34 | 1.15 to 1.44 | 1.51 | 0.24 | 0.996 | I 69% |
| 35 | 1.16 to 1.45 | 1.46 | 0.25 | 0.996 | I 70% |
| 36 | 1.20 to 1.47 | 1.53 | 0.17 | 0.996 | I 71% |
| 37 | 1.22 to 1.49 | 1.62 | 0.21 | 0.996 | I 72% |
| 38 | 1.25 to 1.51 | 1.68 | 0.19 | 0.996 | I 71% |
| 39 | 1.30 to 1.53 | 1.60 | 0.25 | 0.996 | I 71% |
| 40 | 1.31 to 1.54 | 1.72 | 0.28 | 0.996 | I 72% |
| 41 | 1.32 to 1.56 | 1.64 | 0.30 | 0.995 | I 72% |
| 42 | 1.35 to 1.62 | 1.58 | 0.34 | 0.995 | I 74% |
| 43 | 1.39 to 1.63 | 1.56 | 0.28 | 0.995 | I 74% |
| 44 | 1.43 to 1.65 | 1.53 | 0.23 | 0.995 | I 74% |
| 45 | 1.45 to 1.67 | 1.53 | 0.26 | 0.995 | I 75% |
| 46 | 1.49 to 1.69 | 1.46 | 0.18 | 0.994 | I 76% |
| 47 | 1.53 to 1.72 | 1.58 | 0.22 | 0.994 | I 75% |
| 48 | 1.55 to 1.74 | 1.56 | 0.22 | 0.994 | I 77% |
| 49 | 1.58 to 1.75 | 1.56 | 0.15 | 0.994 | I 77% |
| 50 | 1.62 to 1.77 | 1.35 | 0.21 | 0.994 | I 78% |
| 51 | 1.65 to 1.81 | 1.29 | 0.24 | 0.994 | I 80% |
| 52 | 1.69 to 1.82 | 1.33 | 0.16 | 0.993 | I 81% |
| 53 | 1.71 to 1.83 | 1.35 | 0.15 | 0.993 | I 83% |
| 54 | 1.73 to 1.88 | 1.39 | 0.13 | 0.993 | I 83% |
| 55 | 1.77 to 1.90 | 1.38 | 0.16 | 0.993 | I 84% |
| 56 | 1.80 to 1.92 | 1.29 | 0.16 | 0.993 | I 85% |
| 57 | 1.82 to 1.94 | 1.27 | 0.14 | 0.992 | I 85% |
| 58 | 1.84 to 1.97 | 1.27 | 0.10 | 0.992 | I 85% |
| 59 | 1.86 to 1.98 | 1.29 | 0.11 | 0.992 | I 85% |
| 60 | 1.87 to 2.01 | 1.32 | 0.12 | 0.992 | I 86% |
| 61 | 1.89 to 2.04 | 1.30 | 0.12 | 0.992 | I 85% |
| 62 | 1.90 to 2.06 | 1.30 | 0.11 | 0.992 | I 86% |
| 63 | 1.94 to 2.09 | 1.26 | 0.10 | 0.991 | I 86% |
| 64 | 1.95 to 2.10 | 1.26 | 0.11 | 0.991 | I 86% |
| 65 | 1.97 to 2.12 | 1.27 | 0.15 | 0.991 | I 86% |
| 66 | 1.99 to 2.15 | 1.29 | 0.12 | 0.991 | I 86% |
| 67 | 2.01 to 2.16 | 1.29 | 0.12 | 0.991 | I 86% |
| 68 | 2.04 to 2.19 | 1.25 | 0.11 | 0.990 | I 87% |
| 69 | 2.05 to 2.21 | 1.24 | 0.10 | 0.990 | I 87% |
| 70 | 2.08 to 2.24 | 1.22 | 0.09 | 0.990 | I 88% |
| 71 | 2.10 to 2.27 | 1.16 | 0.09 | 0.990 | I 88% |
| 72 | 2.14 to 2.33 | 1.11 | 0.10 | 0.989 | I 86% |
| 73 | 2.16 to 2.35 | 1.11 | 0.12 | 0.989 | I 87% |
| 74 | 2.21 to 2.36 | 1.13 | 0.16 | 0.989 | I 86% |
| 75 | 2.24 to 2.38 | 1.16 | 0.11 | 0.989 | I 87% |
| 76 | 2.27 to 2.45 | 1.18 | 0.09 | 0.988 | I 87% |
| 77 | 2.29 to 2.46 | 1.17 | 0.09 | 0.988 | I 87% |
| 78 | 2.33 to 2.49 | 1.13 | 0.08 | 0.988 | I 87% |
| 79 | 2.37 to 2.51 | 1.07 | 0.15 | 0.987 | I 85% |
| 80 | 2.40 to 2.53 | 1.07 | 0.12 | 0.987 | I 86% |
| 81 | 2.41 to 2.58 | 1.05 | 0.20 | 0.987 | I 84% |
| 82 | 2.44 to 2.60 | 1.19 | 0.16 | 0.986 | I 83% |
| 83 | 2.49 to 2.62 | 1.17 | 0.12 | 0.986 | I 82% |
| 84 | 2.52 to 2.64 | 1.29 | 0.11 | 0.986 | I 80% |
| 85 | 2.56 to 2.71 | 1.26 | 0.23 | 0.985 | I 81% |
| 86 | 2.59 to 2.74 | 1.14 | 0.30 | 0.985 | I 80% |
| 87 | 2.64 to 2.78 | 1.10 | 0.10 | 0.984 | I 75% |
| 88 | 2.72 to 2.80 | 1.12 | 0.09 | 0.984 | I 75% |
| 89 | 2.76 to 2.83 | 1.04 | 0.13 | 0.983 | I 74% |
| 90 | 2.79 to 2.86 | 1.11 | 0.12 | 0.983 | I 73% |
| 91 | 2.81 to 2.88 | 1.06 | 0.19 | 0.983 | I 75% |
| 92 | 2.84 to 2.91 | 1.28 | 0.15 | 0.983 | I 70% |
| 93 | 2.88 to 2.93 | 1.25 | 0.14 | 0.982 | I 72% |
| 94 | 2.91 to 2.95 | 1.28 | 0.18 | 0.982 | I 71% |
| 95 | 2.94 to 2.98 | 1.24 | 0.30 | 0.982 | I 71% |
| 96 | 2.97 to 3.01 | 1.31 | 0.19 | 0.981 | I 71% |
| 97 | 2.98 to 3.05 | 1.14 | 0.22 | 0.981 | I 73% |
| 98 | 3.02 to 3.07 | 1.29 | 0.14 | 0.980 | I 71% |
| 99 | 3.03 to 3.13 | 1.28 | 0.12 | 0.980 | I 68% |
| 100 | 3.09 to 3.16 | 1.31 | 0.23 | 0.980 | I 68% |
| 101 | 3.10 to 3.18 | 1.21 | 0.15 | 0.979 | I 67% |
| 102 | 3.13 to 3.22 | 1.15 | 0.11 | 0.979 | I 70% |
| 103 | 3.17 to 3.26 | 1.23 | 0.14 | 0.978 | I 68% |
| 104 | 3.18 to 3.29 | 1.29 | 0.15 | 0.978 | I 68% |
| 105 | 3.21 to 3.31 | 1.25 | 0.12 | 0.978 | I 67% |
| 106 | 3.24 to 3.36 | 1.22 | 0.17 | 0.977 | I 68% |
| 107 | 3.27 to 3.39 | 1.06 | 0.14 | 0.977 | I 71% |
| 108 | 3.32 to 3.41 | 0.99 | 0.12 | 0.976 | I 72% |
| 109 | 3.33 to 3.43 | 0.99 | 0.12 | 0.976 | I 72% |
| 110 | 3.35 to 3.46 | 1.06 | 0.10 | 0.976 | I 71% |
| 111 | 3.37 to 3.48 | 1.04 | 0.13 | 0.975 | I 73% |
| 112 | 3.41 to 3.50 | 0.99 | 0.07 | 0.975 | I 76% |
| 113 | 3.43 to 3.52 | 1.03 | 0.09 | 0.975 | I 68% |
| 114 | 3.44 to 3.58 | 0.97 | 0.07 | 0.974 | I 67% |
| 115 | 3.48 to 3.62 | 0.96 | 0.11 | 0.974 | I 65% |
| 116 | 3.50 to 3.65 | 1.07 | 0.11 | 0.973 | I 55% |
| 117 | 3.54 to 3.67 | 1.09 | 0.13 | 0.973 | I 52% |
| 118 | 3.61 to 3.69 | 1.01 | 0.19 | 0.972 | I 44% |
| 119 | 3.63 to 3.72 | 0.92 | 0.11 | 0.972 | I 47% |
| 120 | 3.64 to 3.75 | 1.03 | 0.10 | 0.971 | I 52% |
| 121 | 3.70 to 3.80 | 0.55 | 0.48 | 0.970 | I 54% |
| 122 | 3.72 to 3.82 | 0.76 | 0.40 | 0.970 | I 50% |
| 123 | 3.76 to 3.85 | 0.91 | 0.16 | 0.969 | I 49% |
| 124 | 3.83 to 3.91 | 0.84 | 0.15 | 0.969 | I 49% |
| 125 | 3.86 to 3.96 | 0.81 | 0.15 | 0.968 | I 56% |
| 126 | 3.91 to 4.01 | 0.80 | 0.17 | 0.967 | I 58% |
| 127 | 3.97 to 4.07 | 0.86 | 0.18 | 0.966 | I 50% |
| 128 | 3.99 to 4.10 | 0.68 | 0.24 | 0.966 | I 48% |
| 129 | 4.03 to 4.15 | 0.86 | 0.19 | 0.965 | I 42% |
| 130 | 4.06 to 4.21 | 0.87 | 0.14 | 0.965 | I 40% |
| 131 | 4.09 to 4.24 | 0.80 | 0.14 | 0.964 | I 40% |
| 132 | 4.14 to 4.26 | 0.87 | 0.11 | 0.963 | I 41% |
| 133 | 4.16 to 4.35 | 0.87 | 0.11 | 0.962 | I 41% |
| 134 | 4.26 to 4.41 | 0.88 | 0.08 | 0.961 | I 42% |
| 135 | 4.32 to 4.49 | 0.80 | 0.10 | 0.960 | I 42% |
| 136 | 4.34 to 4.54 | 0.86 | 0.07 | 0.959 | I 45% |
| 137 | 4.44 to 4.60 | 0.79 | 0.17 | 0.958 | I 44% |
| 138 | 4.61 to 4.85 | 0.53 | 0.16 | 0.954 | I 68% |
| 139 | 4.79 to 4.97 | 0.21 | 0.11 | 0.950 | Mn 59% |
| 140 | 5.11 to 5.21 | 0.05 | 0.03 | 0.945 | I 98% |
| 141 | 5.34 to 5.52 | 0.47 | 0.16 | 0.940 | Mn 79% |
| 142 | 5.39 to 5.63 | 0.96 | 0.20 | 0.938 | Mn 79% |
| 143 | 5.47 to 5.69 | 0.54 | 0.09 | 0.937 | Mn 78% |
| 144 | 5.67 to 5.98 | 0.54 | 0.04 | 0.931 | Mn 76% |

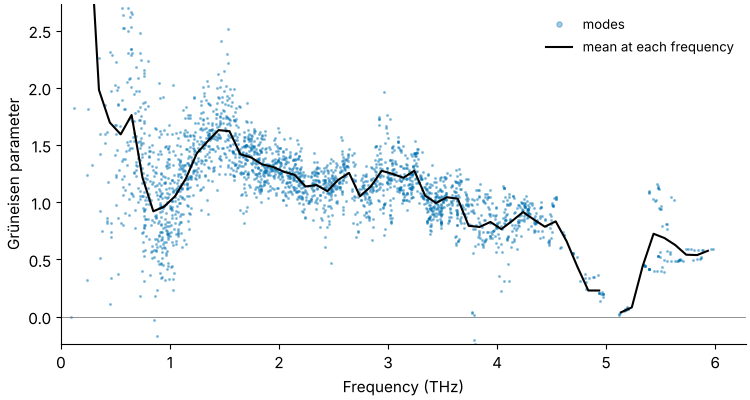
The volume Grüneisen parameters of 2,500 modes of F3-2 picked at random from the mesh, of which 20 lie outside the plot. A positive one softens as the crystal swells. Modes with a negative one hold 0.6% of the heat capacity at 300 K.

#### Expansion to first order

Warming at a fixed cell builds up a thermal pressure, positive in compression, whose slope with temperature is Σ c·γᵢ/V over the modes, where c is a mode's heat capacity. Letting the cell yield turns that into α = S·Σ c·γ/V. At 300 K, Cv = 2.9523 k per atom and V = 35.644 Å³ per atom, so Cv/V = 1.1435 MPa/K.

| Direction | γ, weighted by heat capacity | Thermal pressure's slope (MPa/K) | α (10⁻⁶/K) |
| --- | --- | --- | --- |
| xx | 1.124 | 1.285 | 21.03 |
| yy | 1.351 | 1.545 | 25.89 |
| zz | 1.058 | 1.210 | 30.25 |
| yz | −0.129 | −0.148 | −2.09 |
| xz | 0.122 | 0.139 | 54.53 |
| xy | −0.042 | −0.048 | −4.71 |

The first three add up to a volume coefficient of 77.2×10⁻⁶/K, and the shears are engineering strains. The tensor's principal values are −2.1, 25.7, 53.5×10⁻⁶/K. Zero-point motion alone swells the static cell by 0.41% in volume. The heat capacity at constant pressure adds T·V·α·C·α, which is 0.0865 k per atom at 300 K.

| T (K) | γ = αBV/Cv | α along a (10⁻⁶/K) | along b | along c | α volume | Volume over the static one (%) | Cp (J/(K mol of atoms)) |
| --- | --- | --- | --- | --- | --- | --- | --- |
| 30 | 1.255 | 6.93 | 13.75 | 14.75 | 36.53 | 0.454 | 10.354 |
| 40 | 1.219 | 10.59 | 16.75 | 18.45 | 46.91 | 0.496 | 13.701 |
| 50 | 1.194 | 13.32 | 18.84 | 21.13 | 54.43 | 0.547 | 16.250 |
| 75 | 1.158 | 17.18 | 21.92 | 24.88 | 65.18 | 0.698 | 20.124 |
| 100 | 1.141 | 18.89 | 23.49 | 26.58 | 70.20 | 0.868 | 22.060 |
| 125 | 1.131 | 19.76 | 24.37 | 27.45 | 72.84 | 1.047 | 23.132 |
| 150 | 1.126 | 20.24 | 24.90 | 27.94 | 74.37 | 1.231 | 23.790 |
| 200 | 1.121 | 20.74 | 25.47 | 28.46 | 75.97 | 1.607 | 24.543 |
| 250 | 1.118 | 20.97 | 25.75 | 28.70 | 76.74 | 1.989 | 24.973 |
| 300 | 1.116 | 21.10 | 25.91 | 28.83 | 77.16 | 2.374 | 25.266 |
| 350 | 1.116 | 21.18 | 26.01 | 28.91 | 77.42 | 2.761 | 25.494 |
| 400 | 1.115 | 21.23 | 26.07 | 28.97 | 77.59 | 3.148 | 25.686 |
| 450 | 1.115 | 21.26 | 26.11 | 29.00 | 77.71 | 3.537 | 25.856 |
| 500 | 1.114 | 21.29 | 26.15 | 29.03 | 77.79 | 3.925 | 26.013 |

Under 30 K the mesh is too coarse for the few modes that count. By 600 K the strain from warming has passed 1.7% in the mean or 3% in one direction, and a theory of first order gives no value.

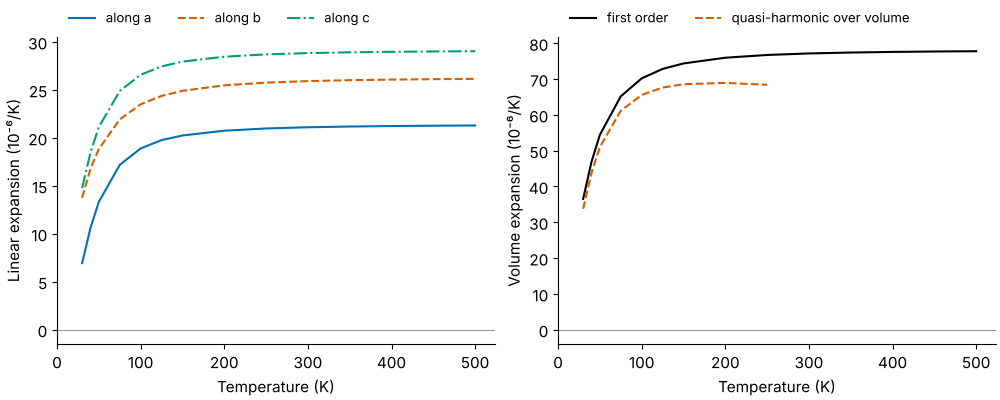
The coefficients of thermal expansion of F3-2, along the conventional cell's axes to first order (left) and of its volume (right). The first-order curves end before the strain from warming passes 1.7% in the mean or 3% in one direction. The quasi-harmonic curve ends where its least free energy leaves the volumes in the fit, or at 1,000 K.

#### The quasi-harmonic approximation over volume

At each of these volumes the cell's shape and the atoms were relaxed in the static potential, and the phonons were calculated again. Energies are in meV per atom, the static one being measured from the static minimum.

| Change (%) | Volume (Å³/atom) | Static energy | Static pressure (GPa) | Lowest mode (THz) | Mean (THz) | Phonons' free energy at 0 K | 300 K | 600 K | 900 K | In the fit |
| --- | --- | --- | --- | --- | --- | --- | --- | --- | --- | --- |
| −3.5 | 34.397 | 2.50 | 0.674 | 0.09 | 2.514 | 15.60 | −82.39 | −273.28 | −504.53 | yes |
| −2.0 | 34.932 | 0.78 | 0.361 | 0.09 | 2.473 | 15.34 | −83.83 | −276.12 | −508.78 | yes |
| −1.0 | 35.288 | 0.19 | 0.173 | 0.08 | 2.447 | 15.18 | −84.72 | −277.90 | −511.44 | yes |
| 0.0 | 35.644 | 0.00 | 0.000 | 0.07i | 2.422 | 15.02 | −85.54 | −279.48 | −513.80 | yes |
| 1.0 | 36.001 | 0.18 | −0.158 | 0.14i | 2.399 | 14.88 | −86.37 | −281.12 | −516.24 | yes |
| 2.0 | 36.357 | 0.69 | −0.301 | 0.19i | 2.377 | 14.74 | −87.15 | −282.65 | −518.52 | yes |
| 3.5 | 36.892 | 2.02 | −0.488 | 0.23i | 2.346 | 14.55 | −88.27 | −284.83 | −521.75 | no |
| 5.0 | 37.427 | 3.92 | −0.645 | 0.27i | 2.318 | 14.38 | −89.34 | −286.92 | −524.85 | no |
| 7.0 | 38.140 | 7.16 | −0.802 | 0.34i | 2.288 | 14.19 | −90.59 | −289.36 | −528.46 | no |
| 9.5 | 39.031 | 11.85 | −0.894 | 0.44i | 2.263 | 14.04 | −91.76 | −291.57 | −531.67 | no |

Modes that are imaginary or under 0.1 THz are left out of the sums, and take their entropy with them. So the fit uses the longest run of volumes round the static one in which a real lowest mode keeps a third of its frequency, the share that is left out changes by under 0.05%, the cell relaxed, and the results lie on smooth curves.

The static energy is fitted by a third-order Birch–Murnaghan curve, which gives the calculated pressures within 0.01 GPa, and the phonons' free energy by a parabola, which misses it at 300 K by at most 0.024 meV per atom. Their sum F is least at the equilibrium volume. There B = V·∂²F/∂V², α = (∂s/∂V)/B with s the entropy, and Cp = Cv + T·V·B·α².

| T (K) | Volume (Å³/atom) | B (GPa) | α volume (10⁻⁶/K) | The same to first order | Cp (J/(K mol of atoms)) |
| --- | --- | --- | --- | --- | --- |
| 0 | 35.7883 | 16.4 | 0.0 | 0.0 | 0.000 |
| 50 | 35.8349 | 16.3 | 51.0 | 54.4 | 16.294 |
| 75 | 35.8859 | 16.2 | 61.1 | 65.2 | 20.142 |
| 100 | 35.9432 | 16.1 | 65.6 | 70.2 | 22.050 |
| 125 | 36.0030 | 16.0 | 67.6 | 72.8 | 23.095 |
| 150 | 36.0643 | 16.0 | 68.6 | 74.4 | 23.726 |
| 200 | 36.1888 | 15.9 | 68.9 | 76.0 | 24.424 |
| 250 | 36.3133 | 15.8 | 68.4 | 76.7 | 24.794 |

By 300 K the least free energy has left the volumes in the fit, and no value is given.

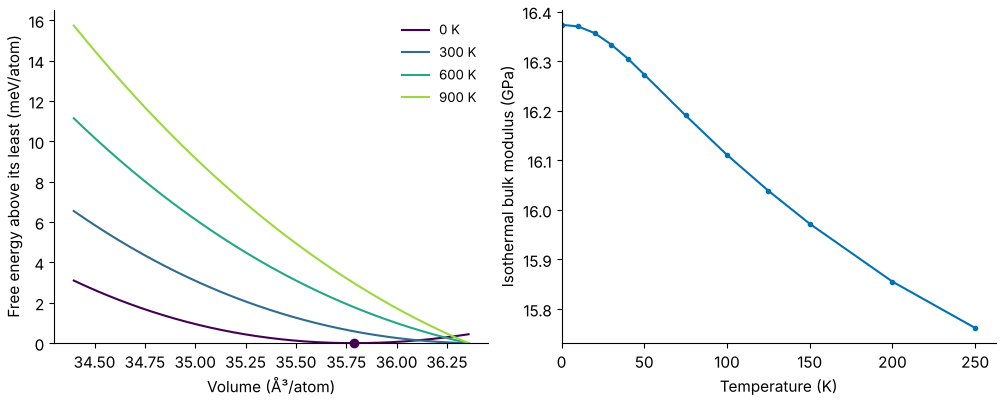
The fitted quasi-harmonic free energy of F3-2 against volume, each curve measured from its own lowest value, with a dot on each minimum that lies inside the range (left). The bulk modulus is the curvature at the minimum (right).

#### Error bars

The first-order calculation was repeated with a supercell of 192 atoms, a mesh of 14×4×2 and strains of ±1.0%. Its lowest mode is 0.15i THz. At 300 K the two runs give the following.

| Run | α along a (10⁻⁶/K) | along b | along c | α volume | γ = αBV/Cv | Static B (GPa) | Cp (J/(K mol of atoms)) | Entropy (J/(K mol of atoms)) |
| --- | --- | --- | --- | --- | --- | --- | --- | --- |
| Main | 21.10 | 25.91 | 28.83 | 77.16 | 1.12 | 16.55 | 25.27 | 52.84 |
| Repeated | 24.59 | 24.75 | 28.65 | 79.08 | 1.15 | 16.56 | 25.26 | 52.81 |

The route over volume ends at 250 K, so the two theories' difference there is carried to 300 K in proportion to the temperature.

| Value | Source | Arithmetic | Change |
| --- | --- | --- | --- |
| Volume expansion, first order (10⁻⁶/K) | supercell, mesh and strain | 79.08 − 77.16 | 1.92 |
| Volume expansion, first order (10⁻⁶/K) | the two theories | (68.40 − 76.74) × 300/250 | −10.01 |
| Grüneisen parameter, αBV/Cv | supercell, mesh and strain | 1.15 − 1.12 | 0.03 |
| Grüneisen parameter, αBV/Cv | the two theories | −10.01 × 0.0145, which is BV/Cv in 10⁶ K | −0.15 |
| Cp (J/(K mol of atoms)) | supercell, mesh and strain | 25.26 − 25.27 | −0.01 |
| Cp (J/(K mol of atoms)) | the expansion's bar | 2 × 10.19/81.28 × 0.72, which is Cp − Cv; 81.28 is the sum of the principal expansions without their signs | 0.18 |
| Vibrational entropy (J/(K mol of atoms)) | supercell, mesh and strain | 52.81 − 52.84 | −0.03 |
| Static bulk modulus (GPa) | supercell, mesh and strain | 16.56 − 16.55 | 0.01 |

A value's bar is the root of the sum of the squares of its changes, and at least one in the last place that is printed.

### The polymorph's values

| At 300 K | Value | Error bar | The bar covers |
| --- | --- | --- | --- |
| Volume expansion, first order (10⁻⁶/K) | 77.2 | ±10.2 | supercell, mesh and strain; the two theories |
| Grüneisen parameter, αBV/Cv | 1.12 | ±0.15 | supercell, mesh and strain; the two theories |
| Cp (J/(K mol of atoms)) | 25.27 | ±0.18 | supercell, mesh and strain; the expansion's bar |
| Vibrational entropy (J/(K mol of atoms)) | 52.84 | ±0.03 | supercell, mesh and strain |
| Static bulk modulus (GPa) | 16.5 | ±0.1 | supercell, mesh and strain |
| Cp (J/(g K)) | 0.221 | ±0.002 | supercell, mesh and strain; the expansion's bar |
| Debye temperature of the hot limit, from the mean square frequency (K) | 169 | not calculated | nothing |

The linear expansion of F3-2 at 300 K, to first order and in 10⁻⁶/K, is:

| Run | Along a | Along b | Along c | Least principal value | Middle | Greatest |
| --- | --- | --- | --- | --- | --- | --- |
| Main | 21.1 | 25.9 | 28.8 | −2.1 | 25.7 | 53.5 |
| Repeated with other settings | 24.6 | 24.7 | 28.7 | 9.5 | 24.7 | 44.9 |

As a test, six supercells were drawn from the harmonic phonons' own distribution of displacements, with zero-point motion. This is the rms force that the harmonic constants miss in them, as a share of the whole, at the first of 100, 300 and 600 K where it passes 40%. A large share need not shift an element's mean frequency much.

| T (K) | All atoms of F3-2 | Mn | Sr | Ag | I |
| --- | --- | --- | --- | --- | --- |
| 300 | 51% | 40% | 36% | 74% | 46% |

No bar covers anharmonicity beyond the quasi-harmonic level or the functional's error. With the force constants interpolated between the supercell's own wave vectors, F3-2 has imaginary modes down to 0.13i THz, which are left out of any sum that meets them. At q = (1/6, 0, 0) in the conventional cell's reciprocal axes, interpolation gives 0.13i THz, and a supercell that holds that wave vector gives 0.37 THz. So that mode is an artefact of the interpolation. The potential has no spins, so magnetic order, its heat capacity and its coupling to the lattice are left out. In F3-2 51% of the rms force at 300 K isn't harmonic, so its values at that temperature and above are rough. No separate long-range electric term is added to the phonons, so the splitting of longitudinal from transverse optical modes is missing at Γ and rough near it. Values above room temperature assume that the phase survives.

## Thermal conductivity of the lattice of polymorph F3-2

The phonons here are calculated in the learned interatomic potential that was used for the structure search.

Phonons carry heat in two ways. Each mode travels as a particle until it is scattered, which gives κ = Σ c·v·v·τ/V from its heat capacity c, group velocity v and lifetime τ. Where branches lie closer together than their widths, heat also passes between them like a wave. That second part, the coherence, comes from the terms of the Green–Kubo formula that join two different branches at one wave vector, each weighted by a Lorentzian of their difference in frequency with the sum of their widths. It is negligible in simple crystals, but its share grows with temperature, and it can dominate in large or soft cells. Both need the modes' widths, and so the cubic part of the energy.

### Polymorph F3-2

The structure (48 atoms in the primitive cell) is at rest in the potential, and its harmonic constants come from a supercell of 240 atoms.

#### How anharmonic it is

Six supercells were drawn at each temperature from the harmonic phonons' own distribution of displacements, with zero-point motion and without modes under 0.3 THz. The measure is the rms of the force that the harmonic constants miss, over the rms of the whole force. Perturbation theory is taken here to be rough where that passes 0.4.

| T (K) | All atoms | Mn | Sr | Ag | I |
| --- | --- | --- | --- | --- | --- |
| 100 | 0.250 | 0.260 | 0.190 | 0.391 | 0.225 |
| 300 | 0.514 | 0.399 | 0.361 | 0.738 | 0.464 |
| 600 | 0.724 | 0.585 | 0.403 | 0.870 | 0.676 |

#### Third-order force constants

Each atom of the primitive cell was moved by ±0.03 Å along each axis, together with each atom within 6.66 Å of it, in a supercell of 192 atoms. That took 56,664 supercells. From the force F on a third atom, Φ = −[F(+,+) − F(+,−) − F(−,+) + F(−,−)]/(4h²), where h is the step. The constants were kept for the 24,894 ordered sets of three atoms, the first in the primitive cell, that all lie within that range of one another. They should not depend on the order of the three, and averaging over the orders changed them by 1.52%. They should also sum to zero over any one atom, since moving the whole crystal costs nothing. The cut-off breaks that rule slightly, and restoring it changed them by 2.14%.

#### Widths

A mode decays into two others, or merges with one, at a rate given by the golden rule, and its width is that rate over 2π. The sum runs over a mesh of 78 wave vectors, of which 40 are distinct, with tetrahedra for the conservation of energy. Natural isotopes add a width that doesn't depend on temperature. Widths here are full widths in THz, and a lifetime is τ = 1/(2π × width). These are the optical modes at Γ. The rule fails for a mode that is wider than its frequency, and overstates the isotopes' width in a flat branch. No separate long-range electric term is added to the phonons, so the splitting of longitudinal from transverse optical modes is missing at Γ and rough near it.

| Mode | THz | Width at 100 K | 300 K | 600 K | From isotopes | Lifetime at 300 K (ps) |
| --- | --- | --- | --- | --- | --- | --- |
| 4 | 0.25 | 0.0167 | 0.0516 | 0.1036 | 0.0000 | 3.08 |
| 5 | 0.32 | 0.0166 | 0.0511 | 0.1025 | 0.0000 | 3.11 |
| 6 | 0.36 | 0.0098 | 0.0305 | 0.0611 | 0.0000 | 5.23 |
| 7 | 0.45 | 0.0172 | 0.0535 | 0.1073 | 0.0000 | 2.98 |
| 8 | 0.49 | 0.0435 | 0.1341 | 0.2690 | 0.0000 | 1.19 |
| 9 | 0.50 | 0.0178 | 0.0558 | 0.1120 | 0.0000 | 2.85 |
| 10 | 0.51 | 0.0096 | 0.0301 | 0.0604 | 0.0000 | 5.29 |
| 11 | 0.55 | 0.0230 | 0.0715 | 0.1434 | 0.0000 | 2.23 |
| 12 | 0.60 | 0.0376 | 0.1160 | 0.2326 | 0.0000 | 1.37 |
| 13 | 0.61 | 0.0135 | 0.0420 | 0.0842 | 0.0000 | 3.79 |
| 14 | 0.65 | 0.0389 | 0.1203 | 0.2414 | 0.0001 | 1.32 |
| 15 | 0.68 | 0.0716 | 0.2205 | 0.4421 | 0.0001 | 0.722 |
| 16 | 0.71 | 0.0225 | 0.0699 | 0.1403 | 0.0000 | 2.27 |
| 17 | 0.73 | 0.0203 | 0.0634 | 0.1272 | 0.0000 | 2.51 |
| 18 | 0.74 | 0.0238 | 0.0743 | 0.1491 | 0.0000 | 2.14 |
| 19 | 0.77 | 0.0344 | 0.1065 | 0.2136 | 0.0000 | 1.49 |
| 20 | 0.78 | 0.0590 | 0.1827 | 0.3666 | 0.0000 | 0.871 |
| 21 | 0.84 | 0.0415 | 0.1291 | 0.2591 | 0.0000 | 1.23 |
| 22 | 0.88 | 0.0519 | 0.1606 | 0.3221 | 0.0000 | 0.991 |
| 23 | 0.90 | 0.0380 | 0.1184 | 0.2377 | 0.0000 | 1.34 |
| 24 | 0.92 | 0.0534 | 0.1659 | 0.3330 | 0.0001 | 0.959 |
| 25 | 0.93 | 0.0278 | 0.0865 | 0.1737 | 0.0000 | 1.84 |
| 26 | 0.96 | 0.0398 | 0.1250 | 0.2510 | 0.0002 | 1.27 |
| 27 | 0.98 | 0.0190 | 0.0605 | 0.1216 | 0.0000 | 2.63 |
| 28 | 1.00 | 0.0638 | 0.1971 | 0.3955 | 0.0000 | 0.807 |
| 29 | 1.02 | 0.0544 | 0.1685 | 0.3381 | 0.0000 | 0.944 |
| 30 | 1.03 | 0.0358 | 0.1119 | 0.2246 | 0.0000 | 1.42 |
| 31 | 1.06 | 0.0359 | 0.1132 | 0.2276 | 0.0000 | 1.41 |
| 32 | 1.11 | 0.0486 | 0.1504 | 0.3017 | 0.0000 | 1.06 |
| 33 | 1.11 | 0.0732 | 0.2262 | 0.4538 | 0.0000 | 0.703 |
| 34 | 1.15 | 0.0700 | 0.2154 | 0.4318 | 0.0000 | 0.739 |
| 35 | 1.18 | 0.0442 | 0.1374 | 0.2757 | 0.0000 | 1.16 |
| 36 | 1.20 | 0.0602 | 0.1870 | 0.3754 | 0.0000 | 0.851 |
| 37 | 1.25 | 0.0573 | 0.1779 | 0.3569 | 0.0001 | 0.895 |
| 38 | 1.28 | 0.5444 | overdamped | overdamped | 0.0000 | overdamped |
| 39 | 1.31 | 0.1003 | 0.3075 | 0.6163 | 0.0000 | 0.518 |
| 40 | 1.34 | 0.0977 | 0.2983 | 0.5976 | 0.0001 | 0.533 |
| 41 | 1.34 | 0.0877 | 0.2685 | 0.5380 | 0.0000 | 0.593 |
| 42 | 1.40 | 0.0661 | 0.2037 | 0.4085 | 0.0000 | 0.781 |
| 43 | 1.42 | 0.0570 | 0.1762 | 0.3535 | 0.0000 | 0.903 |
| 44 | 1.46 | 0.1307 | 0.3992 | 0.7999 | 0.0000 | 0.399 |
| 45 | 1.50 | 0.0912 | 0.2797 | 0.5607 | 0.0000 | 0.569 |
| 46 | 1.51 | 0.0827 | 0.2543 | 0.5099 | 0.0000 | 0.626 |
| 47 | 1.54 | 0.0665 | 0.2064 | 0.4142 | 0.0000 | 0.771 |
| 48 | 1.56 | 0.0835 | 0.2570 | 0.5152 | 0.0001 | 0.619 |
| 49 | 1.59 | 0.0435 | 0.1356 | 0.2723 | 0.0000 | 1.17 |
| 50 | 1.64 | 0.0686 | 0.2131 | 0.4277 | 0.0000 | 0.747 |
| 51 | 1.66 | 0.0566 | 0.1748 | 0.3507 | 0.0000 | 0.910 |
| 52 | 1.70 | 0.0935 | 0.2870 | 0.5753 | 0.0000 | 0.555 |
| 53 | 1.71 | 0.1321 | 0.4019 | 0.8050 | 0.0000 | 0.396 |
| 54 | 1.73 | 0.0615 | 0.1899 | 0.3810 | 0.0000 | 0.838 |
| 55 | 1.79 | 0.0525 | 0.1654 | 0.3323 | 0.0000 | 0.962 |
| 56 | 1.81 | 0.0556 | 0.1727 | 0.3467 | 0.0000 | 0.921 |
| 57 | 1.83 | 0.0695 | 0.2129 | 0.4267 | 0.0000 | 0.748 |
| 58 | 1.84 | 0.0664 | 0.2090 | 0.4201 | 0.0000 | 0.761 |
| 59 | 1.87 | 0.0644 | 0.1992 | 0.3996 | 0.0000 | 0.799 |
| 60 | 1.88 | 0.0769 | 0.2369 | 0.4752 | 0.0000 | 0.672 |
| 61 | 1.90 | 0.0752 | 0.2316 | 0.4644 | 0.0000 | 0.687 |
| 62 | 1.92 | 0.0684 | 0.2106 | 0.4224 | 0.0000 | 0.756 |
| 63 | 1.94 | 0.0540 | 0.1660 | 0.3329 | 0.0000 | 0.959 |
| 64 | 1.96 | 0.0664 | 0.2046 | 0.4102 | 0.0000 | 0.778 |
| 65 | 1.97 | 0.0660 | 0.2025 | 0.4059 | 0.0000 | 0.786 |
| 66 | 2.01 | 0.0738 | 0.2255 | 0.4520 | 0.0000 | 0.706 |
| 67 | 2.01 | 0.0509 | 0.1594 | 0.3202 | 0.0000 | 0.998 |
| 68 | 2.05 | 0.0782 | 0.2412 | 0.4838 | 0.0000 | 0.660 |
| 69 | 2.05 | 0.0608 | 0.1880 | 0.3772 | 0.0000 | 0.846 |
| 70 | 2.08 | 0.0669 | 0.2059 | 0.4130 | 0.0000 | 0.773 |
| 71 | 2.10 | 0.0758 | 0.2322 | 0.4653 | 0.0000 | 0.686 |
| 72 | 2.14 | 0.1268 | 0.3834 | 0.7676 | 0.0000 | 0.415 |
| 73 | 2.15 | 0.0564 | 0.1740 | 0.3491 | 0.0000 | 0.914 |
| 74 | 2.22 | 0.0813 | 0.2467 | 0.4939 | 0.0000 | 0.645 |
| 75 | 2.24 | 0.0902 | 0.2719 | 0.5440 | 0.0000 | 0.585 |
| 76 | 2.27 | 0.1463 | 0.4392 | 0.8786 | 0.0000 | 0.362 |
| 77 | 2.28 | 0.0747 | 0.2263 | 0.4531 | 0.0000 | 0.703 |
| 78 | 2.34 | 0.0877 | 0.2680 | 0.5372 | 0.0000 | 0.594 |
| 79 | 2.39 | 0.1025 | 0.3100 | 0.6205 | 0.0000 | 0.513 |
| 80 | 2.41 | 0.1097 | 0.3340 | 0.6690 | 0.0000 | 0.477 |
| 81 | 2.42 | 0.1229 | 0.3702 | 0.7408 | 0.0000 | 0.430 |
| 82 | 2.46 | 0.1026 | 0.3121 | 0.6252 | 0.0000 | 0.510 |
| 83 | 2.51 | 0.0886 | 0.2690 | 0.5388 | 0.0000 | 0.592 |
| 84 | 2.53 | 0.1097 | 0.3330 | 0.6670 | 0.0000 | 0.478 |
| 85 | 2.58 | 0.1475 | 0.4465 | 0.8939 | 0.0002 | 0.356 |
| 86 | 2.59 | 0.1582 | 0.4776 | 0.9559 | 0.0002 | 0.333 |
| 87 | 2.63 | 0.1057 | 0.3214 | 0.6438 | 0.0000 | 0.495 |
| 88 | 2.75 | 0.0909 | 0.2748 | 0.5500 | 0.0002 | 0.579 |
| 89 | 2.78 | 0.0983 | 0.2957 | 0.5917 | 0.0004 | 0.538 |
| 90 | 2.79 | 0.1095 | 0.3281 | 0.6562 | 0.0001 | 0.485 |
| 91 | 2.82 | 0.0990 | 0.3012 | 0.6033 | 0.0002 | 0.528 |
| 92 | 2.89 | 0.1017 | 0.3068 | 0.6140 | 0.0002 | 0.519 |
| 93 | 2.89 | 0.1356 | 0.4081 | 0.8165 | 0.0002 | 0.390 |
| 94 | 2.91 | 0.0869 | 0.2625 | 0.5254 | 0.0001 | 0.606 |
| 95 | 2.97 | 0.1027 | 0.3099 | 0.6202 | 0.0001 | 0.514 |
| 96 | 3.00 | 0.1197 | 0.3629 | 0.7266 | 0.0001 | 0.439 |
| 97 | 3.01 | 0.1209 | 0.3616 | 0.7231 | 0.0001 | 0.440 |
| 98 | 3.04 | 0.1008 | 0.3038 | 0.6079 | 0.0002 | 0.524 |
| 99 | 3.10 | 0.1145 | 0.3442 | 0.6885 | 0.0004 | 0.462 |
| 100 | 3.12 | 0.1041 | 0.3127 | 0.6257 | 0.0001 | 0.509 |
| 101 | 3.16 | 0.1257 | 0.3739 | 0.7473 | 0.0003 | 0.425 |
| 102 | 3.18 | 0.1088 | 0.3268 | 0.6539 | 0.0001 | 0.487 |
| 103 | 3.20 | 0.1080 | 0.3198 | 0.6388 | 0.0002 | 0.497 |
| 104 | 3.25 | 0.1511 | 0.4535 | 0.9072 | 0.0001 | 0.351 |
| 105 | 3.26 | 0.1235 | 0.3705 | 0.7412 | 0.0001 | 0.429 |
| 106 | 3.29 | 0.1228 | 0.3664 | 0.7324 | 0.0002 | 0.434 |
| 107 | 3.32 | 0.1287 | 0.3811 | 0.7613 | 0.0002 | 0.417 |
| 108 | 3.35 | 0.0899 | 0.2670 | 0.5335 | 0.0002 | 0.596 |
| 109 | 3.39 | 0.0969 | 0.2876 | 0.5747 | 0.0005 | 0.552 |
| 110 | 3.40 | 0.1108 | 0.3284 | 0.6562 | 0.0002 | 0.484 |
| 111 | 3.43 | 0.0721 | 0.2131 | 0.4256 | 0.0003 | 0.746 |
| 112 | 3.48 | 0.0779 | 0.2299 | 0.4591 | 0.0001 | 0.692 |
| 113 | 3.49 | 0.0882 | 0.2584 | 0.5156 | 0.0006 | 0.615 |
| 114 | 3.51 | 0.0935 | 0.2732 | 0.5449 | 0.0005 | 0.582 |
| 115 | 3.52 | 0.0680 | 0.1998 | 0.3989 | 0.0002 | 0.796 |
| 116 | 3.55 | 0.0989 | 0.2905 | 0.5799 | 0.0002 | 0.548 |
| 117 | 3.59 | 0.0745 | 0.2161 | 0.4309 | 0.0007 | 0.734 |
| 118 | 3.62 | 0.1149 | 0.3336 | 0.6652 | 0.0011 | 0.476 |
| 119 | 3.65 | 0.0827 | 0.2401 | 0.4787 | 0.0008 | 0.661 |
| 120 | 3.67 | 0.0949 | 0.2759 | 0.5501 | 0.0003 | 0.576 |
| 121 | 3.70 | 0.0893 | 0.2595 | 0.5174 | 0.0009 | 0.611 |
| 122 | 3.72 | 0.0735 | 0.2139 | 0.4266 | 0.0023 | 0.736 |
| 123 | 3.77 | 0.1043 | 0.3032 | 0.6047 | 0.0016 | 0.522 |
| 124 | 3.83 | 0.0976 | 0.2822 | 0.5623 | 0.0008 | 0.563 |
| 125 | 3.88 | 0.1346 | 0.3872 | 0.7713 | 0.0017 | 0.409 |
| 126 | 3.95 | 0.0813 | 0.2359 | 0.4704 | 0.0002 | 0.674 |
| 127 | 4.00 | 0.1187 | 0.3512 | 0.7017 | 0.0001 | 0.453 |
| 128 | 4.01 | 0.1626 | 0.4930 | 0.9873 | 0.0001 | 0.323 |
| 129 | 4.04 | 0.1299 | 0.3848 | 0.7688 | 0.0003 | 0.413 |
| 130 | 4.15 | 0.1068 | 0.3081 | 0.6138 | 0.0002 | 0.516 |
| 131 | 4.18 | 0.1043 | 0.2999 | 0.5974 | 0.0009 | 0.529 |
| 132 | 4.21 | 0.0964 | 0.2749 | 0.5470 | 0.0045 | 0.570 |
| 133 | 4.32 | 0.1128 | 0.3226 | 0.6423 | 0.0001 | 0.493 |
| 134 | 4.39 | 0.1522 | 0.4315 | 0.8582 | 0.0001 | 0.369 |
| 135 | 4.49 | 0.1276 | 0.3613 | 0.7185 | 0.0002 | 0.440 |
| 136 | 4.52 | 0.0997 | 0.2821 | 0.5610 | 0.0002 | 0.564 |
| 137 | 4.60 | 0.1401 | 0.3957 | 0.7866 | 0.0000 | 0.402 |
| 138 | 4.81 | 0.0675 | 0.1906 | 0.3789 | 0.0000 | 0.835 |
| 139 | 4.94 | 0.1076 | 0.3019 | 0.5998 | 0.0000 | 0.527 |
| 140 | 5.22 | 0.0208 | 0.0577 | 0.1145 | 0.0000 | 2.76 |
| 141 | 5.49 | 0.0446 | 0.1245 | 0.2473 | 0.0000 | 1.28 |
| 142 | 5.53 | 0.1030 | 0.2794 | 0.5530 | 0.0000 | 0.570 |
| 143 | 5.69 | 0.0740 | 0.1996 | 0.3948 | 0.0000 | 0.797 |
| 144 | 6.00 | 0.0703 | 0.1915 | 0.3792 | 0.0000 | 0.831 |

Over the whole mesh at 300 K, with the branches numbered by frequency and the means weighted by heat capacity:

| Branch | Mean THz | Heat capacity (kJ/(m³ K)) | Mean speed (km/s) | Mean width (THz) | Particle conductivity (mW/(m K)) |
| --- | --- | --- | --- | --- | --- |
| 1 | 0.40 | 7.3 | 0.807 | 0.1052 | 4.3 |
| 2 | 0.47 | 8.0 | 0.586 | 0.1242 | 3.8 |
| 3 | 0.53 | 8.0 | 0.469 | 0.1326 | 3.4 |
| 4 | 0.57 | 8.1 | 0.517 | 0.1221 | 3.9 |
| 5 | 0.62 | 8.1 | 0.397 | 0.1137 | 1.6 |
| 6 | 0.64 | 8.1 | 0.391 | 0.1059 | 1.2 |
| 7 | 0.67 | 8.1 | 0.355 | 0.1058 | 0.8 |
| 8 | 0.70 | 8.1 | 0.370 | 0.0979 | 1.0 |
| 9 | 0.73 | 8.1 | 0.347 | 0.0994 | 0.9 |
| 10 | 0.75 | 8.1 | 0.351 | 0.1000 | 0.9 |
| 11 | 0.77 | 8.1 | 0.345 | 0.1080 | 0.7 |
| 12 | 0.80 | 8.1 | 0.356 | 0.1032 | 0.8 |
| 13 | 0.82 | 8.1 | 0.367 | 0.0999 | 0.9 |
| 14 | 0.84 | 8.1 | 0.320 | 0.1001 | 0.7 |
| 15 | 0.85 | 8.1 | 0.309 | 0.1039 | 0.6 |
| 16 | 0.87 | 8.1 | 0.299 | 0.1015 | 0.6 |
| 17 | 0.89 | 8.1 | 0.299 | 0.0973 | 0.6 |
| 18 | 0.91 | 8.1 | 0.314 | 0.0972 | 0.6 |
| 19 | 0.93 | 8.1 | 0.293 | 0.1037 | 0.5 |
| 20 | 0.96 | 8.1 | 0.296 | 0.1145 | 0.4 |
| 21 | 0.98 | 8.1 | 0.286 | 0.1117 | 0.4 |
| 22 | 1.01 | 8.1 | 0.314 | 0.1205 | 0.5 |
| 23 | 1.03 | 8.1 | 0.284 | 0.1253 | 0.4 |
| 24 | 1.05 | 8.1 | 0.283 | 0.1298 | 0.4 |
| 25 | 1.08 | 8.0 | 0.287 | 0.1279 | 0.3 |
| 26 | 1.10 | 8.0 | 0.301 | 0.1415 | 0.4 |
| 27 | 1.13 | 8.0 | 0.279 | 0.1386 | 0.3 |
| 28 | 1.14 | 8.0 | 0.273 | 0.1515 | 0.3 |
| 29 | 1.17 | 8.0 | 0.302 | 0.1576 | 0.4 |
| 30 | 1.19 | 8.0 | 0.302 | 0.1640 | 0.4 |
| 31 | 1.21 | 8.0 | 0.287 | 0.1576 | 0.3 |
| 32 | 1.25 | 8.0 | 0.299 | 0.1718 | 0.3 |
| 33 | 1.27 | 8.0 | 0.283 | 0.1929 | 0.2 |
| 34 | 1.30 | 8.0 | 0.255 | 0.1869 | 0.2 |
| 35 | 1.32 | 8.0 | 0.283 | 0.2085 | 0.2 |
| 36 | 1.34 | 8.0 | 0.265 | 0.2168 | 0.2 |
| 37 | 1.37 | 8.0 | 0.285 | 0.2241 | 0.2 |
| 38 | 1.39 | 8.0 | 0.255 | 0.2930 | 0.1 |
| 39 | 1.42 | 8.0 | 0.258 | 0.2434 | 0.2 |
| 40 | 1.45 | 8.0 | 0.225 | 0.2586 | 0.1 |
| 41 | 1.47 | 8.0 | 0.245 | 0.2617 | 0.1 |
| 42 | 1.50 | 8.0 | 0.260 | 0.2476 | 0.1 |
| 43 | 1.53 | 8.0 | 0.267 | 0.2134 | 0.2 |
| 44 | 1.56 | 8.0 | 0.242 | 0.2581 | 0.1 |
| 45 | 1.59 | 8.0 | 0.252 | 0.2595 | 0.2 |
| 46 | 1.61 | 8.0 | 0.238 | 0.2503 | 0.1 |
| 47 | 1.64 | 8.0 | 0.213 | 0.2445 | 0.1 |
| 48 | 1.66 | 8.0 | 0.215 | 0.2405 | 0.1 |
| 49 | 1.69 | 8.0 | 0.253 | 0.2532 | 0.2 |
| 50 | 1.72 | 8.0 | 0.192 | 0.2518 | 0.1 |
| 51 | 1.74 | 8.0 | 0.178 | 0.2447 | 0.1 |
| 52 | 1.76 | 8.0 | 0.170 | 0.2586 | 0.1 |
| 53 | 1.79 | 8.0 | 0.158 | 0.2536 | 0.1 |
| 54 | 1.81 | 8.0 | 0.184 | 0.2239 | 0.1 |
| 55 | 1.84 | 8.0 | 0.168 | 0.2219 | 0.1 |
| 56 | 1.86 | 8.0 | 0.152 | 0.1954 | 0.1 |
| 57 | 1.88 | 8.0 | 0.163 | 0.1891 | 0.1 |
| 58 | 1.90 | 8.0 | 0.149 | 0.1889 | 0.1 |
| 59 | 1.92 | 8.0 | 0.157 | 0.1990 | 0.1 |
| 60 | 1.94 | 8.0 | 0.172 | 0.1957 | 0.1 |
| 61 | 1.97 | 8.0 | 0.179 | 0.2072 | 0.1 |
| 62 | 2.00 | 8.0 | 0.168 | 0.2183 | 0.1 |
| 63 | 2.02 | 8.0 | 0.169 | 0.2249 | 0.1 |
| 64 | 2.04 | 8.0 | 0.167 | 0.2256 | 0.1 |
| 65 | 2.06 | 8.0 | 0.153 | 0.2309 | 0.1 |
| 66 | 2.08 | 8.0 | 0.165 | 0.2368 | 0.1 |
| 67 | 2.10 | 8.0 | 0.160 | 0.2526 | 0.1 |
| 68 | 2.12 | 8.0 | 0.169 | 0.2525 | 0.1 |
| 69 | 2.15 | 8.0 | 0.172 | 0.2613 | 0.1 |
| 70 | 2.17 | 8.0 | 0.180 | 0.2561 | 0.1 |
| 71 | 2.20 | 8.0 | 0.158 | 0.2541 | 0.1 |
| 72 | 2.24 | 8.0 | 0.221 | 0.2796 | 0.1 |
| 73 | 2.26 | 8.0 | 0.187 | 0.2735 | 0.1 |
| 74 | 2.29 | 8.0 | 0.185 | 0.2438 | 0.1 |
| 75 | 2.32 | 8.0 | 0.167 | 0.2571 | 0.1 |
| 76 | 2.36 | 8.0 | 0.197 | 0.2482 | 0.1 |
| 77 | 2.39 | 8.0 | 0.215 | 0.2436 | 0.1 |
| 78 | 2.42 | 8.0 | 0.215 | 0.2357 | 0.1 |
| 79 | 2.45 | 8.0 | 0.168 | 0.2549 | 0.1 |
| 80 | 2.48 | 8.0 | 0.178 | 0.2578 | 0.1 |
| 81 | 2.51 | 8.0 | 0.213 | 0.3120 | 0.1 |
| 82 | 2.53 | 8.0 | 0.206 | 0.2998 | 0.1 |
| 83 | 2.56 | 8.0 | 0.157 | 0.3165 | 0.0 |
| 84 | 2.59 | 8.0 | 0.142 | 0.3452 | 0.0 |
| 85 | 2.63 | 8.0 | 0.180 | 0.3353 | 0.1 |
| 86 | 2.67 | 7.9 | 0.190 | 0.3765 | 0.1 |
| 87 | 2.72 | 7.9 | 0.174 | 0.3032 | 0.1 |
| 88 | 2.77 | 7.9 | 0.138 | 0.3025 | 0.0 |
| 89 | 2.80 | 7.9 | 0.109 | 0.3230 | 0.0 |
| 90 | 2.83 | 7.9 | 0.114 | 0.3155 | 0.0 |
| 91 | 2.85 | 7.9 | 0.116 | 0.3178 | 0.0 |
| 92 | 2.88 | 7.9 | 0.144 | 0.3197 | 0.0 |
| 93 | 2.91 | 7.9 | 0.106 | 0.3177 | 0.0 |
| 94 | 2.93 | 7.9 | 0.103 | 0.3156 | 0.0 |
| 95 | 2.96 | 7.9 | 0.126 | 0.3136 | 0.0 |
| 96 | 2.99 | 7.9 | 0.125 | 0.2944 | 0.0 |
| 97 | 3.02 | 7.9 | 0.139 | 0.2741 | 0.0 |
| 98 | 3.05 | 7.9 | 0.106 | 0.2926 | 0.0 |
| 99 | 3.07 | 7.9 | 0.143 | 0.2915 | 0.0 |
| 100 | 3.12 | 7.9 | 0.143 | 0.3083 | 0.0 |
| 101 | 3.14 | 7.9 | 0.144 | 0.3047 | 0.0 |
| 102 | 3.17 | 7.9 | 0.154 | 0.2905 | 0.0 |
| 103 | 3.21 | 7.9 | 0.162 | 0.3567 | 0.0 |
| 104 | 3.24 | 7.9 | 0.186 | 0.3857 | 0.1 |
| 105 | 3.27 | 7.9 | 0.176 | 0.3623 | 0.1 |
| 106 | 3.30 | 7.9 | 0.198 | 0.3522 | 0.1 |
| 107 | 3.34 | 7.9 | 0.205 | 0.3220 | 0.1 |
| 108 | 3.36 | 7.9 | 0.157 | 0.2941 | 0.0 |
| 109 | 3.38 | 7.9 | 0.155 | 0.3143 | 0.0 |
| 110 | 3.40 | 7.9 | 0.184 | 0.2967 | 0.1 |
| 111 | 3.43 | 7.9 | 0.240 | 0.2854 | 0.1 |
| 112 | 3.45 | 7.9 | 0.116 | 0.2667 | 0.0 |
| 113 | 3.47 | 7.9 | 0.134 | 0.2863 | 0.0 |
| 114 | 3.50 | 7.9 | 0.157 | 0.2720 | 0.1 |
| 115 | 3.53 | 7.9 | 0.237 | 0.2779 | 0.1 |
| 116 | 3.56 | 7.9 | 0.187 | 0.2885 | 0.1 |
| 117 | 3.60 | 7.9 | 0.250 | 0.2793 | 0.1 |
| 118 | 3.64 | 7.8 | 0.179 | 0.2895 | 0.1 |
| 119 | 3.66 | 7.8 | 0.111 | 0.2909 | 0.0 |
| 120 | 3.69 | 7.8 | 0.160 | 0.2565 | 0.1 |
| 121 | 3.76 | 7.8 | 0.168 | 0.2872 | 0.1 |
| 122 | 3.78 | 7.8 | 0.156 | 0.2831 | 0.1 |
| 123 | 3.82 | 7.8 | 0.115 | 0.3060 | 0.0 |
| 124 | 3.87 | 7.8 | 0.196 | 0.3148 | 0.1 |
| 125 | 3.91 | 7.8 | 0.186 | 0.2717 | 0.1 |
| 126 | 3.96 | 7.8 | 0.151 | 0.2985 | 0.0 |
| 127 | 4.01 | 7.8 | 0.150 | 0.3212 | 0.0 |
| 128 | 4.05 | 7.8 | 0.168 | 0.3083 | 0.1 |
| 129 | 4.08 | 7.8 | 0.209 | 0.3605 | 0.1 |
| 130 | 4.12 | 7.8 | 0.200 | 0.3478 | 0.1 |
| 131 | 4.16 | 7.8 | 0.246 | 0.3596 | 0.1 |
| 132 | 4.20 | 7.8 | 0.155 | 0.3370 | 0.0 |
| 133 | 4.25 | 7.8 | 0.301 | 0.3634 | 0.2 |
| 134 | 4.30 | 7.8 | 0.187 | 0.3661 | 0.1 |
| 135 | 4.37 | 7.7 | 0.267 | 0.3393 | 0.1 |
| 136 | 4.42 | 7.7 | 0.240 | 0.3172 | 0.1 |
| 137 | 4.51 | 7.7 | 0.248 | 0.3205 | 0.1 |
| 138 | 4.70 | 7.7 | 0.216 | 0.2115 | 0.1 |
| 139 | 4.90 | 7.7 | 0.293 | 0.4490 | 0.2 |
| 140 | 5.16 | 7.6 | 0.092 | 0.0581 | 0.1 |
| 141 | 5.41 | 7.6 | 0.157 | 0.2776 | 0.0 |
| 142 | 5.50 | 7.6 | 0.546 | 0.1538 | 1.1 |
| 143 | 5.56 | 7.6 | 0.185 | 0.2044 | 0.1 |
| 144 | 5.80 | 7.5 | 0.504 | 0.1397 | 0.9 |

The heat capacity comes to 1.14 MJ/(m³ K), and the last column to 0.0431 W/(m K). The mean mode moves at 0.23 km/s and has a width of 0.24 THz, against a mean spacing between branches of 5.98/144 = 0.042 THz. Weighted by the particle conductivity, the median speed is 0.60 km/s, the median lifetime 1.7 ps and the median mean free path 1.1 nm.

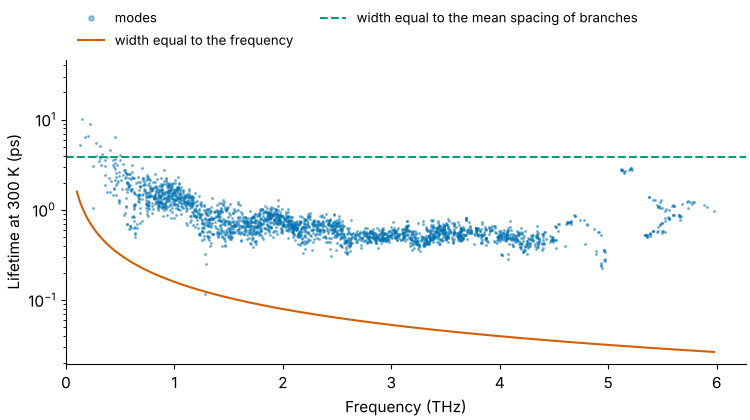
The lifetimes at 300 K of 2,500 modes of F3-2, picked at random from the mesh's distinct wave vectors. Modes below the dashed line overlap their neighbours, as do some above it where branches crowd. Below the solid line a mode would hardly oscillate, and 1 of those drawn lies there.

#### The conductivity

Conductivities are in W/(m K). x, y and z are the Cartesian axes in which the conventional cell's unit vectors are a = (1.000, 0.000, 0.001), b = (−0.005, 1.000, 0.000), c = (−0.030, −0.160, 0.987).

| T (K) | xx | yy | zz | yz | xz | xy | Mean as particles | Mean between branches | Mean in total | Width ÷ frequency, capped at 100%, mean by heat capacity |
| --- | --- | --- | --- | --- | --- | --- | --- | --- | --- | --- |
| 50 | 0.616 | 0.301 | 0.107 | −0.013 | −0.004 | 0.001 | 0.250 | 0.092 | 0.342 | 2.0% |
| 100 | 0.409 | 0.265 | 0.116 | −0.014 | −0.006 | 0.002 | 0.126 | 0.137 | 0.263 | 3.9% |
| 150 | 0.338 | 0.253 | 0.123 | −0.015 | −0.006 | 0.002 | 0.085 | 0.153 | 0.238 | 5.8% |
| 200 | 0.301 | 0.247 | 0.128 | −0.015 | −0.006 | 0.003 | 0.064 | 0.161 | 0.225 | 7.7% |
| 300 | 0.261 | 0.240 | 0.137 | −0.016 | −0.006 | 0.004 | 0.043 | 0.169 | 0.212 | 11.5% |
| 400 | 0.239 | 0.236 | 0.143 | −0.016 | −0.007 | 0.004 | 0.032 | 0.173 | 0.206 | 15.3% |
| 500 | 0.225 | 0.233 | 0.147 | −0.016 | −0.007 | 0.005 | 0.026 | 0.176 | 0.202 | 19.1% |
| 600 | 0.215 | 0.231 | 0.151 | −0.016 | −0.007 | 0.005 | 0.022 | 0.177 | 0.199 | 23.0% |
| 750 | 0.205 | 0.228 | 0.155 | −0.016 | −0.007 | 0.005 | 0.017 | 0.178 | 0.196 | 28.7% |
| 900 | 0.197 | 0.225 | 0.157 | −0.015 | −0.007 | 0.006 | 0.014 | 0.179 | 0.193 | 34.3% |

At 300 K the principal values are 0.134, 0.241 and 0.262, and the terms between branches give 80% of the mean. From 300 to 600 K the mean goes as T to the power −0.09, where particles with a classical heat capacity would give −1. The value at 50 K hangs on few modes, and is the least sure.

With the heat capacity C, the mean conductivity gives the diffusivity κ/C, which sets how fast a change of temperature spreads, and the effusivity √(κC), which sets how much heat a surface takes up.

| T (K) | κ (W/(m K)) | C (MJ/(m³ K)) | Diffusivity (mm²/s) | Effusivity (W √s/(m² K)) |
| --- | --- | --- | --- | --- |
| 100 | 0.263 | 1.02 | 0.258 | 520 |
| 300 | 0.212 | 1.14 | 0.186 | 490 |
| 600 | 0.199 | 1.16 | 0.172 | 480 |

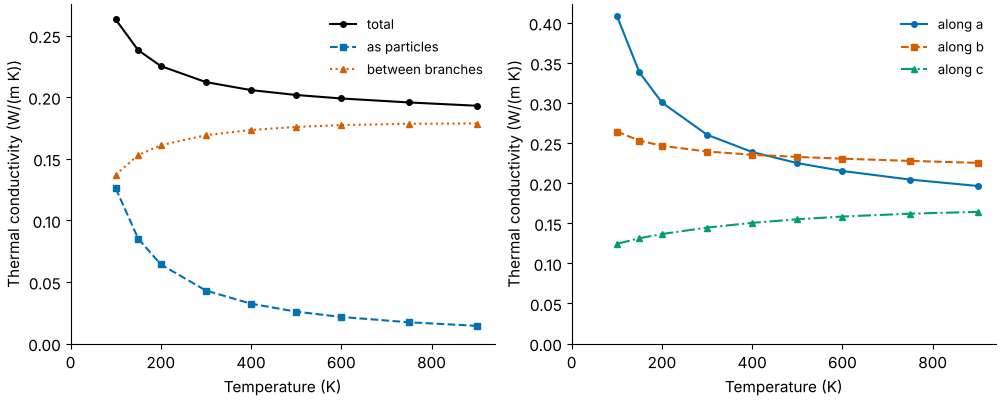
The lattice's thermal conductivity of F3-2, from the first run (on a mesh, with Lorentzian lines), as the mean over directions with its two parts (left), and in total along the conventional cell's axes (right).

#### Which phonons carry it

| Frequency (THz) | Particle conductivity at 300 K (mW/(m K)) |
| --- | --- |
| 0.00 to 0.30 | 3.6 |
| 0.30 to 0.60 | 15.5 |
| 0.60 to 0.90 | 7.8 |
| 0.90 to 1.20 | 4.6 |
| 1.20 to 1.50 | 2.3 |
| 1.50 to 1.80 | 1.3 |
| 1.80 to 2.10 | 1.0 |
| 2.10 to 2.40 | 0.8 |
| 2.40 to 2.70 | 0.6 |
| 2.70 to 3.00 | 0.3 |
| 3.00 to 3.30 | 0.4 |
| 3.30 to 3.60 | 0.7 |
| 3.60 to 3.90 | 0.6 |
| 3.90 to 4.20 | 0.6 |
| 4.20 to 4.50 | 0.4 |
| 4.50 to 4.80 | 0.2 |
| 4.80 to 5.10 | 0.2 |
| 5.10 to 5.40 | 0.1 |
| 5.40 to 5.70 | 1.3 |
| 5.70 to 6.00 | 0.7 |

| Mean free path up to (nm) | Share of the particle conductivity |
| --- | --- |
| 0.060 | 0.6% |
| 0.12 | 3.8% |
| 0.24 | 13.8% |
| 0.48 | 27.8% |
| 0.96 | 47.2% |
| 1.9 | 67.2% |
| 3.9 | 82.0% |
| 7.7 | 96.3% |

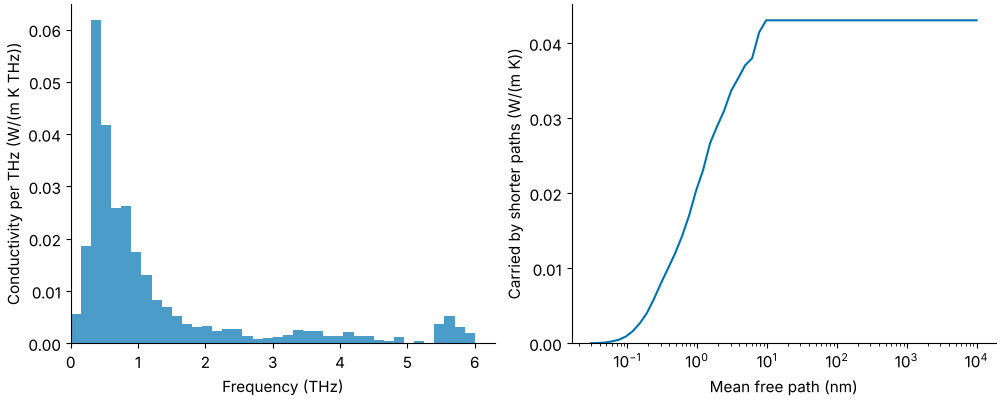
Which phonons of F3-2 carry the particle part of the conductivity at 300 K, by frequency (left) and accumulated over mean free path (right). Half of it comes from under 0.7 THz, and half from paths shorter than 1.1 nm.

Walls a distance L apart add a rate of about v/L to each mode. This is the mean conductivity with them, taking the terms between branches as unchanged, beside that of an isotopically pure crystal.

| T (K) | Large crystal | L = 10 nm | L = 30 nm | L = 100 nm | L = 1,000 nm | No isotopes |
| --- | --- | --- | --- | --- | --- | --- |
| 100 | 0.263 | 0.224 | 0.244 | 0.256 | 0.262 | 0.263 |
| 300 | 0.212 | 0.206 | 0.210 | 0.211 | 0.212 | 0.212 |
| 600 | 0.199 | 0.197 | 0.198 | 0.199 | 0.199 | 0.199 |

#### Convergence

At 300 K, as means over directions in W/(m K):

| Run | Wave vectors | Range of the constants (Å) | As particles | Between branches | Total |
| --- | --- | --- | --- | --- | --- |
| Main | 78 | 6.66 | 0.043 | 0.169 | 0.212 |
| Coarser mesh | 36 | 6.66 | 0.034 | 0.172 | 0.206 |
| Coarser mesh and shorter range | 36 | 5.46 | 0.033 | 0.172 | 0.205 |

The conductivity of F3-2 by mesh, at 300 K in W/(m K):

| Run | Wave vectors | Of those, on the line through Γ along the cell's longest repeat | Along that repeat | Along a | Along b | Along c | Mean | Largest share of the particle part in one mode and its images |
| --- | --- | --- | --- | --- | --- | --- | --- | --- |
| Main | 78 | 2 | 0.137 | 0.261 | 0.240 | 0.145 | 0.212 | 2% |
| Second run | 108 | 3 | 0.146 | 0.259 | 0.239 | 0.154 | 0.214 | 3% |

The runs' differences give an error bar on the mean at 300 K. Where the finer mesh gives more, what a mesh misses is taken to go as its spacing.

| Source | Arithmetic | Change (W/(m K)) |
| --- | --- | --- |
| Mesh, carried on to an endless one | (0.212 − 0.206)/(∛(78/36) − 1) | 0.020 |
| Range of the constants | 0.205 − 0.206 | −0.001 |

The root of the sum of their squares is 0.020 W/(m K).

A finite mesh misses the longest sound waves, and relaxation times treat collisions that keep the crystal momentum as if they resisted the flow. Both tend to make the value too low, and leaving out four-phonon scattering and defects makes it too high.

### The polymorph's values

At 300 K the mean is 0.212 ± 0.020 W/(m K). That bar is the mean's alone, and covers the mesh and the range of the third-order constants, but those constants weren't tested against DFT for F3-2. It doesn't cover the harmonic supercell's size, four-phonon scattering, the shift of frequencies with temperature or defects, which may matter more.

At 300 K F3-2 conducts 0.261, 0.240 and 0.145 W/(m K) along its conventional axes a, b and c. Half of its particle part comes from mean free paths under 1.1 nm, and grains of 30 nm would bring the mean down to 0.210 W/(m K).

The main mesh of F3-2 misses the sound waves that run straight along the cell's longest repeat. It gives 0.137 W/(m K) that way at 300 K, against 0.146 on 108 wave vectors, which include them, and the mean goes from 0.212 to 0.214. A mesh that is fine along that line and coarse across it can overstate those waves instead. The bar doesn't cover this, and the anisotropy and the course with temperature in that direction are no surer than these differences. In F3-2 the modes' widths at 300 K average 12% of their frequencies, counting none as over 100%, and modes wider than their frequency hold 0.0% of the heat capacity. The theory takes the widths to be small, so the value is far rougher than its bar. With the force constants interpolated between the supercell's own wave vectors, F3-2 has imaginary modes down to 0.13i THz, which are left out of any sum that meets them. At q = (1/6, 0, 0) in the conventional cell's reciprocal axes, interpolation gives 0.13i THz, and a supercell that holds that wave vector gives 0.37 THz. So that mode is an artefact of the interpolation. The potential has no spins, so magnetic order, its heat capacity and its coupling to the lattice are left out. In F3-2 51% of the rms force at 300 K isn't harmonic, so its values at that temperature and above are rough. No separate long-range electric term is added to the phonons, so the splitting of longitudinal from transverse optical modes is missing at Γ and rough near it. The values are for a perfect crystal, and assume that the phase survives at each temperature.

## Powder patterns and thermal motion of polymorph F3-2

DFT here is VASP in r²SCAN+rVV10.

The phonons here are calculated in the learned interatomic potential that was used for the structure search.

A powder pattern is how a laboratory would recognise the phase. The lines' places follow from the cell by Bragg's law, λ = 2d sin θ, and their strengths from the structure factor F = Σ f·exp(−2π² g·U·g)·exp(2πi g·r), summed over the atoms. Here g is the reciprocal vector of length 1/d, r an atom's place, U its tensor of mean square displacements, and f its scattering strength. For X-rays f starts at the atomic number and falls with sin θ/λ, and for neutrons it's a fixed length, which doesn't grow with the atomic number. Both come from standard tables for neutral, natural atoms. The wavelength is set to λ = 1.5406 Å (copper Kα₁) throughout.

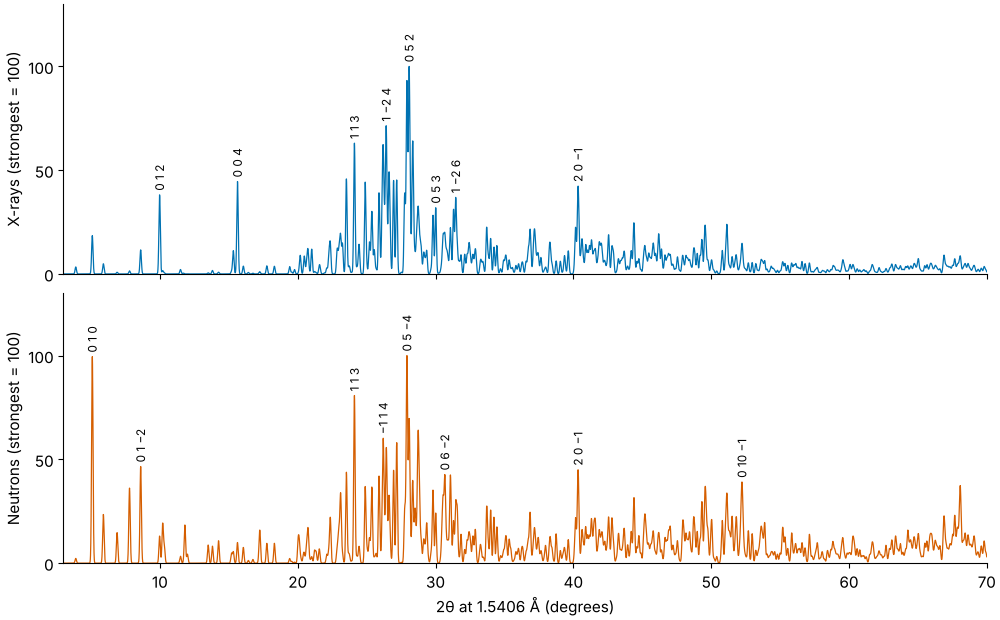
The calculated powder pattern of F3-2, for X-rays (top) and neutrons (bottom). Lines are given a full width of 0.12°, and some strong peaks are labelled, in the conventional cell of F3-2, by the reflection that adds the most at their top.

### Polymorph F3-2

DFT's static cell, in P1, has a = 4.458, b = 17.416 and c = 22.761 Å, with α = 99.2°, β = 91.3° and γ = 90.2°. The thermal strain comes from the learned potential's phonons in twelve strained cells. To first order it is the elastic compliance times Σ E·γ/V, where E is a mode's energy with its zero-point part, γ its Grüneisen tensor and V the volume. At 300 K that gives 0.65%, 0.80% and 0.88% along a, b and c. The cell then has a = 4.488, b = 17.556 and c = 22.963 Å, with α = 99.2°, β = 90.4° and γ = 90.3°, which is 2.4% larger in volume. The fractional coordinates are left as DFT's.

#### Thermal motion

An atom of mass m has U = Σ E·e·e*/(m·ω²), averaged over the mesh's wave vectors and summed over the branches, where E is a mode's energy with its zero-point part and e the atom's part of its eigenvector. These come from the learned potential's harmonic phonons, on a mesh of 20×4×4. A finite mesh misses a little of the longest waves' motion. At 300 K the distinct sites have the following, in Å², with B = 8π²U for the mean.

| Element and Wyckoff letter | x | y | z | Least U | Middle | Greatest | Mean U | B |
| --- | --- | --- | --- | --- | --- | --- | --- | --- |
| Mn a | 0.0458 | 0.4742 | 0.3638 | 0.0186 | 0.0248 | 0.0367 | 0.0267 | 2.11 |
| Mn a | 0.5788 | 0.6715 | 0.3565 | 0.0179 | 0.0254 | 0.0392 | 0.0275 | 2.17 |
| Mn a | 0.2253 | 0.5290 | 0.8478 | 0.0198 | 0.0330 | 0.0521 | 0.0350 | 2.76 |
| Mn a | 0.1582 | 0.0214 | 0.8679 | 0.0193 | 0.0272 | 0.0368 | 0.0278 | 2.19 |
| Sr a | 0.6794 | 0.7649 | 0.8496 | 0.0179 | 0.0301 | 0.0338 | 0.0273 | 2.15 |
| Sr a | 0.5480 | 0.2316 | 0.3664 | 0.0173 | 0.0262 | 0.0308 | 0.0248 | 1.96 |
| Sr a | 0.0487 | 0.9174 | 0.3475 | 0.0178 | 0.0265 | 0.0321 | 0.0255 | 2.01 |
| Sr a | 0.6562 | 0.2857 | 0.8796 | 0.0172 | 0.0284 | 0.0354 | 0.0270 | 2.13 |
| Ag a | 0.3626 | 0.0356 | 0.1788 | 0.0409 | 0.0627 | 0.0969 | 0.0668 | 5.28 |
| Ag a | 0.9110 | 0.1585 | 0.0585 | 0.0328 | 0.0506 | 0.1228 | 0.0687 | 5.43 |
| Ag a | 0.1971 | 0.4540 | 0.0205 | 0.0321 | 0.0473 | 0.0593 | 0.0462 | 3.65 |
| Ag a | 0.7493 | 0.7595 | 0.1777 | 0.0301 | 0.0562 | 0.0703 | 0.0522 | 4.12 |
| Ag a | 0.5699 | 0.0761 | 0.7114 | 0.0322 | 0.0523 | 0.1630 | 0.0825 | 6.51 |
| Ag a | 0.1424 | 0.1699 | 0.5811 | 0.0330 | 0.0438 | 0.0658 | 0.0475 | 3.75 |
| Ag a | 0.8309 | 0.3853 | 0.5478 | 0.0358 | 0.0435 | 0.0806 | 0.0533 | 4.21 |
| Ag a | 0.1580 | 0.8149 | 0.6418 | 0.0312 | 0.0549 | 0.0867 | 0.0576 | 4.55 |
| I a | 0.5290 | 0.9062 | 0.2404 | 0.0246 | 0.0261 | 0.0283 | 0.0263 | 2.08 |
| I a | 0.0251 | 0.1012 | 0.2919 | 0.0185 | 0.0254 | 0.0312 | 0.0250 | 1.98 |
| I a | 0.9447 | 0.5044 | 0.1292 | 0.0273 | 0.0364 | 0.0605 | 0.0414 | 3.27 |
| I a | 0.5627 | 0.0484 | 0.4208 | 0.0181 | 0.0246 | 0.0282 | 0.0236 | 1.87 |
| I a | 0.0501 | 0.3256 | 0.2960 | 0.0176 | 0.0234 | 0.0267 | 0.0226 | 1.78 |
| I a | 0.5748 | 0.4285 | 0.4380 | 0.0200 | 0.0222 | 0.0255 | 0.0226 | 1.78 |
| I a | 0.6830 | 0.3599 | 0.1374 | 0.0263 | 0.0328 | 0.0639 | 0.0410 | 3.24 |
| I a | 0.0628 | 0.2439 | 0.4789 | 0.0218 | 0.0257 | 0.0270 | 0.0248 | 1.96 |
| I a | 0.5400 | 0.5217 | 0.2898 | 0.0181 | 0.0210 | 0.0235 | 0.0208 | 1.65 |
| I a | 0.0752 | 0.6270 | 0.4300 | 0.0182 | 0.0216 | 0.0245 | 0.0214 | 1.69 |
| I a | 0.3707 | 0.6688 | 0.0957 | 0.0349 | 0.0412 | 0.0453 | 0.0404 | 3.19 |
| I a | 0.4168 | 0.1878 | 0.1389 | 0.0325 | 0.0331 | 0.0442 | 0.0366 | 2.89 |
| I a | 0.0408 | 0.7175 | 0.2789 | 0.0219 | 0.0220 | 0.0308 | 0.0249 | 1.97 |
| I a | 0.5623 | 0.8235 | 0.4192 | 0.0162 | 0.0253 | 0.0294 | 0.0237 | 1.87 |
| I a | 0.8826 | 0.9852 | 0.0928 | 0.0322 | 0.0374 | 0.0533 | 0.0410 | 3.23 |
| I a | 0.0974 | 0.8222 | 0.0873 | 0.0274 | 0.0332 | 0.0470 | 0.0359 | 2.83 |
| I a | 0.6648 | 0.9553 | 0.7871 | 0.0229 | 0.0232 | 0.0262 | 0.0241 | 1.90 |
| I a | 0.1586 | 0.1523 | 0.8070 | 0.0170 | 0.0235 | 0.0280 | 0.0228 | 1.80 |
| I a | 0.3382 | 0.4313 | 0.6223 | 0.0316 | 0.0427 | 0.0594 | 0.0446 | 3.52 |
| I a | 0.6841 | 0.0958 | 0.9428 | 0.0225 | 0.0228 | 0.0356 | 0.0270 | 2.13 |
| I a | 0.1521 | 0.3716 | 0.8012 | 0.0183 | 0.0254 | 0.0331 | 0.0256 | 2.02 |
| I a | 0.6463 | 0.4816 | 0.9427 | 0.0224 | 0.0282 | 0.0325 | 0.0277 | 2.19 |
| I a | 0.2988 | 0.0096 | 0.5338 | 0.0240 | 0.0267 | 0.0367 | 0.0291 | 2.30 |
| I a | 0.1625 | 0.2887 | 0.9864 | 0.0242 | 0.0271 | 0.0285 | 0.0266 | 2.10 |
| I a | 0.6999 | 0.5649 | 0.7802 | 0.0234 | 0.0259 | 0.0359 | 0.0284 | 2.24 |
| I a | 0.1836 | 0.6710 | 0.9224 | 0.0197 | 0.0264 | 0.0300 | 0.0253 | 2.00 |
| I a | 0.4962 | 0.5893 | 0.5996 | 0.0280 | 0.0369 | 0.0616 | 0.0422 | 3.33 |
| I a | 0.6567 | 0.2078 | 0.6559 | 0.0337 | 0.0353 | 0.0463 | 0.0384 | 3.03 |
| I a | 0.1656 | 0.7479 | 0.7445 | 0.0232 | 0.0263 | 0.0370 | 0.0288 | 2.28 |
| I a | 0.1932 | 0.8931 | 0.9241 | 0.0177 | 0.0250 | 0.0311 | 0.0246 | 1.94 |
| I a | 0.0563 | 0.9741 | 0.6442 | 0.0251 | 0.0299 | 0.0495 | 0.0348 | 2.75 |
| I a | 0.6381 | 0.7455 | 0.5747 | 0.0331 | 0.0462 | 0.0561 | 0.0451 | 3.56 |

| T (K) | Mean U of Mn | Mean U of Sr | Mean U of Ag | Mean U of I |
| --- | --- | --- | --- | --- |
| 0 | 0.0034 | 0.0026 | 0.0038 | 0.0024 |
| 100 | 0.0104 | 0.0091 | 0.0201 | 0.0104 |
| 200 | 0.0197 | 0.0175 | 0.0397 | 0.0202 |
| 300 | 0.0292 | 0.0261 | 0.0594 | 0.0302 |
| 400 | 0.0389 | 0.0347 | 0.0791 | 0.0402 |
| 600 | 0.0581 | 0.0520 | 0.1185 | 0.0603 |
| 900 | 0.0871 | 0.0780 | 0.1777 | 0.0904 |

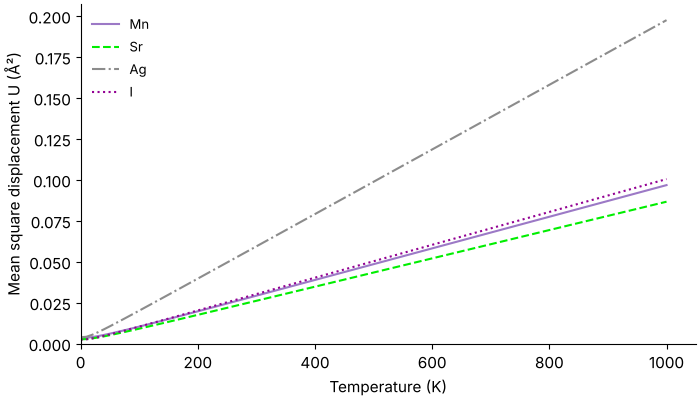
The harmonic mean square displacement along one direction in F3-2, averaged over directions and over each element's atoms. What remains at 0 K is zero-point motion.

#### The strongest X-ray line, worked through

For 0 5 2, d = 3.1752 Å, so 2θ = 28.08° and sin θ/λ = 0.1575 per Å. Each element's sum is over its atoms in the calculated cell of 48, and holds their phases and thermal factors.

| Element | f (electrons) | Sum, real part | Imaginary part |
| --- | --- | --- | --- |
| Mn | 20.49 | 1.661 | 0.988 |
| Sr | 31.83 | −0.024 | 1.060 |
| Ag | 40.71 | 1.489 | 1.033 |
| I | 45.18 | 4.317 | 15.918 |

Adding f times each sum gives |F| = 865.0 electrons. The line's strength is |F|² times the number of equivalent reflections, 2, times the Lorentz and polarisation factor (1 + cos²2θ)/(sin²θ·cos θ) = 31.1. Neutrons have the same form without the factor 1 + cos²2θ.

#### Lines

From 2θ = 3.1° to 70°, 888 distinct reflections reach 1% of the strongest for X-rays or for neutrons. These are the 150 strongest. Reflections that overlap are listed apart.

| h k l | d (Å) | 2θ (°) | Equivalents | X-ray F (electrons) | X-ray strength (strongest = 100) | Neutron F (fm) | Neutron strength (strongest = 100) |
| --- | --- | --- | --- | --- | --- | --- | --- |
| 0 1 0 | 17.3290 | 5.10 | 2 | 72.6 | 22.8 | 23.3 | 100.0 |
| 0 1 −1 | 14.9718 | 5.90 | 2 | 43.3 | 6.1 | 13.1 | 23.6 |
| 0 1 1 | 12.8124 | 6.89 | 2 | 20.6 | 1.0 | 12.1 | 14.8 |
| 0 0 2 | 11.3333 | 7.79 | 2 | 31.5 | 1.8 | 21.4 | 36.3 |
| 0 1 −2 | 10.2678 | 8.60 | 2 | 97.4 | 14.3 | 26.8 | 46.8 |
| 0 1 2 | 8.8575 | 9.98 | 2 | 205.0 | 47.2 | 16.5 | 13.1 |
| 0 2 0 | 8.6645 | 10.20 | 2 | 42.5 | 1.9 | 20.2 | 18.9 |
| 0 2 −1 | 8.5635 | 10.32 | 2 | 24.9 | 0.6 | 13.4 | 8.1 |
| 0 2 −2 | 7.4859 | 11.81 | 2 | 4.5 | 0.0 | 23.1 | 18.5 |
| 0 1 3 | 6.5522 | 13.50 | 2 | 32.8 | 0.7 | 18.2 | 8.8 |
| 0 2 2 | 6.4062 | 13.81 | 2 | 59.7 | 2.1 | 18.0 | 8.2 |
| 0 2 −3 | 6.2082 | 14.26 | 2 | 43.7 | 1.0 | 21.3 | 10.9 |
| 0 3 0 | 5.7763 | 15.33 | 2 | 171.7 | 13.8 | 16.2 | 5.4 |
| 0 0 4 | 5.6666 | 15.63 | 2 | 303.6 | 41.7 | 20.8 | 8.6 |
| 0 1 −4 | 5.6604 | 15.64 | 2 | 176.4 | 14.0 | 8.6 | 1.5 |
| 0 2 −4 | 5.1339 | 17.26 | 2 | 48.5 | 0.9 | 27.2 | 12.1 |
| 0 3 −3 | 4.9906 | 17.76 | 2 | 117.8 | 4.8 | 24.9 | 9.6 |
| 0 3 2 | 4.8423 | 18.31 | 2 | 118.5 | 4.6 | 25.7 | 9.6 |
| 0 2 4 | 4.4287 | 20.03 | 2 | 23.9 | 0.2 | 28.7 | 10.1 |
| 1 0 1 | 4.3957 | 20.19 | 2 | 198.5 | 10.5 | 3.7 | 0.2 |
| 0 4 0 | 4.3322 | 20.48 | 2 | 175.2 | 8.0 | 13.1 | 2.0 |
| 0 4 −2 | 4.2818 | 20.73 | 2 | 207.0 | 10.8 | 31.2 | 11.2 |
| 1 1 1 | 4.2239 | 21.02 | 2 | 232.5 | 13.3 | 13.8 | 2.1 |
| 1 2 −1 | 3.9702 | 22.37 | 2 | 217.0 | 10.2 | 38.2 | 14.4 |
| −1 2 1 | 3.8896 | 22.85 | 2 | 208.4 | 9.0 | 22.8 | 4.9 |
| 1 2 1 | 3.8632 | 23.00 | 2 | 251.0 | 12.8 | 32.9 | 10.2 |
| 1 −2 2 | 3.8489 | 23.09 | 2 | 191.9 | 7.4 | 29.7 | 8.2 |
| 1 0 3 | 3.8454 | 23.11 | 2 | 209.4 | 8.8 | 37.3 | 12.9 |
| 1 1 −3 | 3.8418 | 23.13 | 2 | 152.1 | 4.7 | 36.4 | 12.3 |
| 1 −1 3 | 3.8247 | 23.24 | 2 | 245.8 | 12.0 | 18.4 | 3.1 |
| 0 0 6 | 3.7778 | 23.53 | 2 | 521.6 | 52.8 | 65.6 | 38.6 |
| −1 2 2 | 3.6906 | 24.09 | 2 | 255.4 | 12.0 | 41.4 | 14.7 |
| 1 1 3 | 3.6872 | 24.12 | 2 | 599.9 | 66.3 | 87.0 | 64.7 |
| 1 2 −3 | 3.6406 | 24.43 | 2 | 261.3 | 12.2 | 25.2 | 5.3 |
| 0 1 6 | 3.5739 | 24.89 | 2 | 556.2 | 53.3 | 66.6 | 35.7 |
| 1 0 −4 | 3.5313 | 25.20 | 2 | 292.8 | 14.4 | 29.8 | 7.0 |
| 0 5 −1 | 3.5110 | 25.35 | 2 | 223.8 | 8.3 | 38.5 | 11.5 |
| 1 −1 4 | 3.5067 | 25.38 | 2 | 301.8 | 15.1 | 27.6 | 5.9 |
| 1 0 4 | 3.5049 | 25.39 | 2 | 308.1 | 15.7 | 53.5 | 22.1 |
| 1 −3 2 | 3.4843 | 25.54 | 2 | 274.8 | 12.3 | 15.7 | 1.9 |
| 1 3 1 | 3.4376 | 25.90 | 2 | 289.5 | 13.3 | 50.8 | 19.2 |
| −1 2 3 | 3.4375 | 25.90 | 2 | 468.2 | 34.8 | 55.4 | 22.9 |
| 1 2 3 | 3.4072 | 26.13 | 2 | 473.8 | 34.9 | 47.5 | 16.5 |
| −1 1 4 | 3.3975 | 26.21 | 2 | 626.6 | 60.7 | 85.4 | 53.1 |
| 1 2 −4 | 3.3847 | 26.31 | 2 | 380.5 | 22.2 | 39.5 | 11.3 |
| 1 −2 4 | 3.3729 | 26.40 | 2 | 580.0 | 51.2 | 53.0 | 20.2 |
| 1 1 4 | 3.3682 | 26.44 | 2 | 506.4 | 38.9 | 71.2 | 36.4 |
| 0 5 1 | 3.3468 | 26.61 | 2 | 584.7 | 51.2 | 63.4 | 28.4 |
| 1 3 −3 | 3.3370 | 26.69 | 2 | 404.7 | 24.4 | 36.2 | 9.2 |
| −1 3 2 | 3.3050 | 26.96 | 2 | 617.7 | 55.6 | 80.6 | 44.8 |
| 0 1 −7 | 3.2792 | 27.17 | 2 | 328.6 | 15.5 | 46.7 | 14.9 |
| 1 3 2 | 3.2781 | 27.18 | 2 | 504.5 | 36.4 | 67.1 | 30.6 |
| 0 2 6 | 3.2761 | 27.20 | 2 | 178.9 | 4.6 | 45.2 | 13.9 |
| 1 1 −5 | 3.2115 | 27.76 | 2 | 564.1 | 43.6 | 57.4 | 21.5 |
| 0 5 −4 | 3.1929 | 27.92 | 2 | 788.9 | 84.2 | 101.6 | 66.7 |
| 1 −1 5 | 3.1915 | 27.93 | 2 | 463.0 | 29.0 | 70.0 | 31.6 |
| 1 0 5 | 3.1770 | 28.06 | 2 | 313.8 | 13.2 | 23.0 | 3.4 |
| 0 5 2 | 3.1752 | 28.08 | 2 | 865.0 | 100.0 | 97.3 | 60.4 |
| −1 2 4 | 3.1665 | 28.16 | 2 | 489.1 | 31.8 | 51.7 | 17.0 |
| 1 3 −4 | 3.1492 | 28.32 | 2 | 534.7 | 37.5 | 57.0 | 20.4 |
| 1 −3 4 | 3.1444 | 28.36 | 2 | 588.3 | 45.3 | 58.4 | 21.4 |
| 1 4 −1 | 3.1300 | 28.49 | 2 | 239.5 | 7.4 | 43.8 | 11.9 |
| 1 −4 0 | 3.1260 | 28.53 | 2 | 164.8 | 3.5 | 49.3 | 15.1 |
| 1 2 −5 | 3.1155 | 28.63 | 2 | 400.4 | 20.6 | 37.4 | 8.6 |
| 1 4 0 | 3.1078 | 28.70 | 2 | 158.3 | 3.2 | 41.7 | 10.6 |
| −1 3 3 | 3.1072 | 28.71 | 2 | 239.8 | 7.3 | 47.3 | 13.7 |
| 0 4 −6 | 3.1041 | 28.74 | 2 | 257.2 | 8.4 | 29.9 | 5.5 |
| 1 −4 2 | 3.1023 | 28.75 | 2 | 378.0 | 18.2 | 74.3 | 33.7 |
| 1 4 −2 | 3.0935 | 28.84 | 2 | 235.8 | 7.0 | 46.9 | 13.3 |
| −1 1 5 | 3.0888 | 28.88 | 2 | 277.3 | 9.7 | 28.7 | 5.0 |
| 1 3 3 | 3.0804 | 28.96 | 2 | 323.3 | 13.1 | 39.0 | 9.2 |
| 1 1 5 | 3.0624 | 29.14 | 2 | 312.5 | 12.1 | 42.7 | 10.9 |
| 0 3 −7 | 3.0398 | 29.36 | 2 | 332.9 | 13.5 | 56.2 | 18.6 |
| 0 5 −5 | 2.9944 | 29.81 | 2 | 544.6 | 34.9 | 78.5 | 35.1 |
| 0 5 3 | 2.9748 | 30.01 | 2 | 583.3 | 39.4 | 65.6 | 24.3 |
| −1 4 2 | 2.9318 | 30.46 | 2 | 137.1 | 2.1 | 41.7 | 9.5 |
| 0 6 −1 | 2.9243 | 30.55 | 2 | 393.2 | 17.3 | 67.2 | 24.6 |
| 1 1 −6 | 2.9185 | 30.61 | 2 | 269.2 | 8.1 | 36.9 | 7.4 |
| 0 6 −2 | 2.9125 | 30.67 | 2 | 370.0 | 15.1 | 72.2 | 28.2 |
| 1 4 2 | 2.9093 | 30.71 | 2 | 213.6 | 5.0 | 47.1 | 12.0 |
| −1 3 4 | 2.8929 | 30.89 | 2 | 275.6 | 8.3 | 37.2 | 7.4 |
| 1 2 5 | 2.8766 | 31.06 | 2 | 321.6 | 11.1 | 41.5 | 9.1 |
| 1 4 −4 | 2.8744 | 31.09 | 2 | 334.0 | 12.0 | 60.5 | 19.3 |
| 1 2 −6 | 2.8554 | 31.30 | 2 | 493.3 | 25.8 | 57.9 | 17.4 |
| 0 6 −3 | 2.8545 | 31.31 | 2 | 342.6 | 12.4 | 23.6 | 2.9 |
| 1 −2 6 | 2.8413 | 31.46 | 2 | 642.1 | 43.2 | 72.0 | 26.8 |
| 0 0 8 | 2.8333 | 31.55 | 2 | 265.8 | 7.4 | 46.5 | 11.1 |
| 0 2 −8 | 2.8302 | 31.59 | 2 | 307.0 | 9.8 | 55.1 | 15.6 |
| −1 1 6 | 2.8073 | 31.85 | 2 | 297.1 | 9.0 | 51.4 | 13.3 |
| 1 −5 1 | 2.7716 | 32.27 | 2 | 293.5 | 8.5 | 42.3 | 8.8 |
| 0 6 −4 | 2.7581 | 32.44 | 2 | 296.5 | 8.6 | 15.3 | 1.1 |
| 1 5 0 | 2.7353 | 32.71 | 2 | 325.5 | 10.2 | 50.5 | 12.2 |
| 0 3 −8 | 2.7219 | 32.88 | 2 | 302.2 | 8.7 | 47.4 | 10.7 |
| −1 2 6 | 2.6573 | 33.70 | 2 | 449.1 | 18.2 | 47.1 | 10.1 |
| 1 1 −7 | 2.6562 | 33.72 | 2 | 287.2 | 7.4 | 55.6 | 14.0 |
| 0 6 −5 | 2.6345 | 34.00 | 2 | 380.8 | 12.8 | 65.3 | 19.0 |
| −1 4 4 | 2.6179 | 34.22 | 2 | 261.9 | 6.0 | 58.2 | 14.9 |
| −1 5 2 | 2.6012 | 34.45 | 2 | 349.9 | 10.5 | 47.8 | 9.9 |
| 1 1 7 | 2.5377 | 35.34 | 2 | 318.0 | 8.2 | 52.0 | 11.2 |
| 1 6 −1 | 2.4445 | 36.74 | 2 | 401.4 | 12.0 | 43.3 | 7.3 |
| 1 −6 0 | 2.4352 | 36.88 | 2 | 428.9 | 13.6 | 52.7 | 10.7 |
| 1 2 7 | 2.4174 | 37.16 | 2 | 398.5 | 11.6 | 47.1 | 8.4 |
| 0 4 7 | 2.4149 | 37.20 | 2 | 354.2 | 9.1 | 37.1 | 5.2 |
| 1 2 −8 | 2.4002 | 37.44 | 2 | 359.9 | 9.3 | 48.4 | 8.7 |
| 0 6 −7 | 2.3504 | 38.26 | 2 | 352.6 | 8.5 | 32.3 | 3.7 |
| 0 4 −9 | 2.3467 | 38.33 | 2 | 407.1 | 11.3 | 46.9 | 7.9 |
| −1 4 6 | 2.2878 | 39.35 | 2 | 381.1 | 9.3 | 38.5 | 5.1 |
| 1 3 7 | 2.2725 | 39.63 | 2 | 388.5 | 9.5 | 51.9 | 9.1 |
| 2 0 0 | 2.2438 | 40.16 | 2 | 635.6 | 24.8 | 76.9 | 19.5 |
| 2 0 −1 | 2.2346 | 40.33 | 2 | 704.6 | 30.2 | 86.8 | 24.7 |
| 1 4 −8 | 2.2316 | 40.39 | 2 | 495.9 | 14.9 | 64.7 | 13.6 |
| 1 6 3 | 2.2190 | 40.62 | 2 | 466.5 | 13.0 | 54.9 | 9.7 |
| 2 0 −2 | 2.2043 | 40.91 | 2 | 499.1 | 14.7 | 60.7 | 11.7 |
| 1 −7 2 | 2.1903 | 41.18 | 2 | 424.6 | 10.5 | 48.9 | 7.5 |
| 0 3 9 | 2.1841 | 41.30 | 2 | 486.6 | 13.7 | 73.9 | 17.1 |
| 0 4 −10 | 2.1551 | 41.88 | 2 | 507.2 | 14.4 | 65.2 | 13.0 |
| −1 3 8 | 2.1219 | 42.57 | 2 | 504.4 | 13.7 | 63.6 | 12.0 |
| 0 2 10 | 2.1116 | 42.79 | 2 | 352.6 | 6.6 | 71.2 | 14.9 |
| 1 3 8 | 2.1062 | 42.91 | 2 | 412.1 | 9.0 | 48.9 | 7.0 |
| 0 4 9 | 2.0400 | 44.37 | 2 | 420.2 | 8.7 | 49.1 | 6.7 |
| 0 7 5 | 2.0397 | 44.38 | 2 | 387.5 | 7.4 | 53.9 | 8.0 |
| 1 −1 10 | 2.0377 | 44.42 | 2 | 558.7 | 15.3 | 80.8 | 18.0 |
| 1 6 5 | 2.0231 | 44.76 | 2 | 333.0 | 5.3 | 58.9 | 9.4 |
| 2 0 5 | 2.0048 | 45.19 | 2 | 375.0 | 6.6 | 59.2 | 9.4 |
| −1 4 8 | 1.9929 | 45.48 | 2 | 420.9 | 8.2 | 35.0 | 3.3 |
| 1 8 −1 | 1.9640 | 46.19 | 2 | 600.1 | 16.2 | 50.9 | 6.7 |
| 1 1 −11 | 1.8966 | 47.93 | 2 | 342.0 | 4.8 | 58.5 | 8.3 |
| 1 −8 5 | 1.8953 | 47.96 | 2 | 268.1 | 3.0 | 60.9 | 9.0 |
| 2 −5 2 | 1.8878 | 48.16 | 2 | 381.2 | 5.9 | 60.4 | 8.8 |
| 1 0 11 | 1.8672 | 48.73 | 2 | 464.1 | 8.6 | 69.6 | 11.4 |
| 2 5 −3 | 1.8642 | 48.81 | 2 | 428.4 | 7.3 | 65.4 | 10.0 |
| 2 5 1 | 1.8579 | 48.99 | 2 | 526.0 | 10.9 | 68.2 | 10.8 |
| 0 1 12 | 1.8462 | 49.32 | 2 | 617.0 | 14.7 | 86.6 | 17.3 |
| 1 −8 6 | 1.8461 | 49.32 | 2 | 292.2 | 3.3 | 61.8 | 8.8 |
| −2 5 2 | 1.8390 | 49.53 | 2 | 680.3 | 17.7 | 91.4 | 19.1 |
| 2 −5 4 | 1.8367 | 49.59 | 2 | 583.5 | 13.0 | 90.1 | 18.5 |
| 1 8 3 | 1.8211 | 50.05 | 2 | 362.6 | 4.9 | 81.3 | 14.9 |
| 2 5 −5 | 1.7956 | 50.81 | 2 | 516.6 | 9.6 | 81.4 | 14.5 |
| 1 8 −7 | 1.7884 | 51.03 | 2 | 323.7 | 3.7 | 69.5 | 10.5 |
| 2 5 3 | 1.7845 | 51.15 | 2 | 627.0 | 14.0 | 83.2 | 15.0 |
| −1 8 4 | 1.7728 | 51.51 | 2 | 459.7 | 7.4 | 85.2 | 15.6 |
| 0 10 −3 | 1.7512 | 52.19 | 2 | 399.6 | 5.4 | 87.5 | 16.1 |
| 0 10 −1 | 1.7493 | 52.25 | 2 | 498.2 | 8.4 | 97.4 | 19.9 |
| 0 10 1 | 1.7072 | 53.64 | 2 | 264.9 | 2.2 | 70.4 | 9.9 |
| 1 8 5 | 1.7000 | 53.89 | 2 | 447.9 | 6.3 | 89.5 | 16.0 |
| 1 8 −9 | 1.6630 | 55.19 | 2 | 293.1 | 2.6 | 65.0 | 8.1 |
| 2 4 −9 | 1.6250 | 56.59 | 2 | 486.2 | 6.7 | 66.0 | 8.0 |
| −1 5 13 | 1.3974 | 66.90 | 2 | 553.0 | 6.0 | 89.4 | 11.5 |
| 2 10 −2 | 1.3795 | 67.89 | 2 | 367.2 | 2.6 | 76.2 | 8.2 |
| 2 10 −1 | 1.3760 | 68.08 | 2 | 378.9 | 2.7 | 77.8 | 8.5 |

### Limits

As a test, six supercells were drawn from the harmonic phonons' own distribution of displacements, with zero-point motion. This is the rms force that the harmonic constants miss in them, as a share of the whole, at the first of 100, 300 and 600 K where it passes 40%. A large share need not shift an element's mean frequency much.

| T (K) | All atoms of F3-2 | Mn | Sr | Ag | I |
| --- | --- | --- | --- | --- | --- |
| 300 | 51% | 40% | 36% | 74% | 46% |

Texture, absorption, anomalous scattering and diffuse scattering are left out. The neutron pattern is the nuclei's alone, with no magnetic lines. With the force constants interpolated between the supercell's own wave vectors, F3-2 has imaginary modes down to 0.13i THz, which are left out of any sum that meets them. At q = (1/6, 0, 0) in the conventional cell's reciprocal axes, interpolation gives 0.13i THz, and a supercell that holds that wave vector gives 0.37 THz. So that mode is an artefact of the interpolation. In F3-2 51% of the rms force at 300 K isn't harmonic, so its values at that temperature and above are rough. No separate long-range electric term is added to the phonons, so the splitting of longitudinal from transverse optical modes is missing at Γ and rough near it. Fluorescence from Mn would raise the background at this wavelength (copper Kα₁).
